# Simulated properties of MnSnOF6, polymorph S7

The nominal charges in MnSnOF6 are Mn +4, Sn +4, O -2 and F -1. A structure search gave the polymorphs and their orderings their names. “The learned potential” is the interatomic potential of that search. Our DFT code, like VASP, is a plane-wave DFT code. r²SCAN+EpsX is a hybrid whose share of exact exchange is set by the crystal's calculated ε∞. These logs supplement a report on the compound, whose other calculations supply the inputs that aren't derived here.

S7, an ordered state, as relaxed in r²SCAN+rVV10 with no U, in fractional coordinates:
C2/m; a 11.500, b 11.499, c 8.148, α 90.0, β 90.0, γ 90.0
Mn 4i 0.253 0.000 0.500
Mn 4g 0.500 0.247 0.000
Sn 4i 0.755 0.000 0.000
Sn 4h 0.500 0.256 0.500
O 4i 0.500 0.000 0.176
O 4i 0.500 0.000 0.324
F 8j 0.370 0.858 0.499
F 4i 0.250 0.000 0.757
F 8j 0.619 0.622 0.500
F 8j 0.499 0.250 0.743
F 8j 0.642 0.130 0.000
F 8j 0.878 0.881 0.001
F 4i 0.751 0.000 0.758
Mn has 6 F at 2.08–2.12 Å; Sn has 6 F at 1.97–1.99 Å; O–O contacts of 1.20 Å.
By those neighbours, no two Mn share an anion; no two Sn share an anion. All the bonds between cations and anions together form isolated groups and a three-dimensional network.

A calculation below may use another cell or other axes, or relax the structure again.

## Magnetism of MnSnOF6, polymorph S7

These runs look for the magnetic ground state. They fix a Hubbard U, try several fillings of the open shells, and go on to compare spin orders where there are any to compare.

Starting structure, polymorph S7, as r²SCAN+rVV10 relaxed it
atoms  volume (Å³ an atom)
36     14.966

Our DFT code, linear response in r²SCAN+U, polymorph S7, in a first state, with U in = Mn 4.0 eV, cell repeated 1×1×1
Crystal: 36 atoms, lattice volume = 538.783 Å³
Mn (atom 28 and its equivalents): n₀ = 5.1331, χ₀ = -0.0289 eV⁻¹, χ = -0.0268 eV⁻¹, U = 2.635 eV
Mn (atom 29 and its equivalents): n₀ = 5.1331, χ₀ = -0.0289 eV⁻¹, χ = -0.0268 eV⁻¹, U = 2.635 eV

Our DFT code, linear response in r²SCAN+U, polymorph S7, in the lowest state of the search below, with U in = Mn 2.63 eV, cell repeated 1×1×1
Crystal: 36 atoms, lattice volume = 538.783 Å³
Mn (atom 28 and its equivalents): n₀ = 5.1444, χ₀ = -0.0339 eV⁻¹, χ = -0.0308 eV⁻¹, U = 2.984 eV
Mn (atom 29 and its equivalents): n₀ = 5.1444, χ₀ = -0.0339 eV⁻¹, χ = -0.0308 eV⁻¹, U = 2.984 eV

U by element, polymorph S7. The U used comes from the state before the last search, as the mean over that element's sites, and the last column is how far it moves when recalculated in that search's lowest state
element  U used (eV)  from             change (eV)
Mn       2.63         linear response  0.35

Occupation-matrix control in r²SCAN+U, polymorph S7, Mn with 3 electrons: 12 of 12 starts converged, and the lowest 10 end within 1 meV an ion of each other
above lowest (eV an ion)  gap (eV)  moments (μB)
0.0000                    2.58      O |m| 0.56 to 0.56 Mn |m| 4.25 to 4.25

Our DFT code, U-ramping in r²SCAN+U, polymorph S7 (some columns)
ramp step   1: up U = 0.0000 eV  F+E_penalty+E_count = -61487.87421438 eV  (n_scf = 20, accepted)
ramp step   2: up U = 0.2500 eV  F+E_penalty+E_count = -61487.75106630 eV  (n_scf = 10, accepted)
ramp step   3: up U = 0.5000 eV  F+E_penalty+E_count = -61487.63036027 eV  (n_scf = 10, accepted)
ramp step   4: up U = 1.0000 eV  F+E_penalty+E_count = -61487.39593387 eV  (n_scf = 10, accepted)
ramp step   5: up U = 1.5000 eV  F+E_penalty+E_count = -61487.17030395 eV  (n_scf = 10, accepted)
ramp step   6: up U = 2.2500 eV  F+E_penalty+E_count = -61486.84714199 eV  (n_scf = 11, accepted)
ramp step   7: up U = 2.6300 eV  F+E_penalty+E_count = -61486.68994775 eV  (n_scf = 10, accepted)

The routes to the ground state at that U, polymorph S7. Each is named for its start, which the run is free to leave. The fillings tried have the nominal charge's count of electrons, or one within an electron of it. Where none of them beat the state that the search began with, an element's lowest filling is that state's
route                          E (eV)        gap (eV)  moments (μB)
lowest of all                  -61486.72624  2.579     O +0.56,+0.56,+0.56,+0.56 Mn -4.25,+4.25,-4.25,+4.25
each element's lowest filling  -61486.68995  2.582     O +0.56,+0.56,+0.56,+0.56 Mn +4.25,+4.25,+4.25,+4.25
Our code's search              -61486.72624  2.579     O +0.56,+0.56,+0.56,+0.56 Mn -4.25,+4.25,-4.25,+4.25
U-ramping                      -61486.68995  2.582     O +0.56,+0.56,+0.56,+0.56 Mn +4.25,+4.25,+4.25,+4.25

The state that goes on, after relaxation of the cell and atoms in r²SCAN+U+D4, polymorph S7
state      atoms  volume (Å³ an atom)  space group  E (eV)        gap (eV)  moments (μB)
filling 1  36     15.176               P4_2/mcm     -61488.51952  2.836     O +0.56,+0.56,+0.56,+0.56 Mn +4.28,+4.28,+4.28,+4.28

The primitive cell to which the supercells and wavevectors below refer, and its spins, polymorph S7
a =   5.7773  -5.7759  -0.0002  (Å; length 8.169)
b =   5.7774   5.7760   0.0011  (Å; length 8.169)
c =  -0.0019   0.0009   8.1860  (Å; length 8.186)
element  fractional position   moment (μB)
O        0.4992 0.5004 0.8232  +0.56
O        0.5000 0.5006 0.1762  +0.56
Mn       0.2533 0.2536 0.4998  +4.28
Mn       0.7465 0.2538 0.9997  +4.28
Mn       0.7466 0.7471 0.4995  +4.28
Mn       0.2532 0.7469 0.9997  +4.28

Collinear spin orders in r²SCAN+U, polymorph S7, with each oxygen molecule as one spin at its centre: the lowest 14 of 22, each against parallel spins in its own supercell (rows of the matrix on the primitive cell)
supercell    spins         above parallel (meV a primitive cell)  gap (eV)
110/020/001  uudddddduuuu  -38.167                                2.97
100/011/002  uududddduuud  -36.375                                2.99
100/010/001  uduudd        -34.503                                2.95
100/011/002  uudududuudud  -34.230                                3.02
100/010/001  ududud        -33.988                                2.94
110/020/001  uudddduduuuu  -33.951                                2.96
100/020/001  uudddddduuuu  -33.539                                2.85
100/010/001  uuuudd        -31.993                                2.84
100/010/001  uuudud        -31.628                                2.84
100/020/001  uuudduuuduud  -30.757                                2.94
110/020/001  uduuuuuddddd  -29.669                                3.06
110/020/001  ududududdudu  -29.311                                3.08
110/020/001  uuudududdudu  -28.129                                2.98
100/011/002  uduudduddduu  -27.948                                3.06

The order that is called the lowest from here on, polymorph S7
uudddddduuuu in 110/020/001

Heisenberg fit, E = −Σ J s·s′ over pairs of unit spins within 7.0 Å, polymorph S7: 22 orders, rms energy 29.290 meV, rms miss of an order that is left out 0.096 meV
pair   distance (Å)  pairs a cell  J (meV)  error (meV)
Mn–Mn  5.70–5.70     2             -0.357   0.010
Mn–Mn  5.74–5.75     8             -0.631   0.003
Mn–Mn  5.78–5.78     4             -0.721   0.005
Mn–Mn  5.82–5.82     8             -0.652   0.003
Mn–Mn  5.85–5.85     2             -0.865   0.009
Mn–O   3.51–3.51     8             -1.367   0.005
Mn–O   6.77–6.77     8             -0.007   0.005
Mn–O   6.79–6.79     16            0.001    0.002
O–O    4.09–4.10     2             -0.619   0.009

Our DFT code, HSE06, polymorph S7, the lowest order, run in supercell 110/020/001
Crystal: 72 atoms, lattice volume = 1092.642 Å³
Magnetization: 0.0000 μB (308.0000 up, 308.0000 down)
Absolute magnetization: 47.8188 μB (∫|ρ↑−ρ↓|, with the PAW one-centre terms)
E sigma→0 (E₀):  -122754.344362 eV

Our DFT code, HSE06, polymorph S7, a rival (uduudd in 100/010/001), run in supercell 110/020/001
Crystal: 72 atoms, lattice volume = 1092.642 Å³
Magnetization: 0.0000 μB (308.0000 up, 308.0000 down)
Absolute magnetization: 47.9260 μB (∫|ρ↑−ρ↓|, with the PAW one-centre terms)
E sigma→0 (E₀):  -122754.337666 eV

Classical Monte Carlo on the fitted couplings, without anisotropy, polymorph S7. The order parameter m is the root of the spins' share in their strongest wavevector, and the other columns are the largest cell's. χ is from the net moment's mean square with nothing subtracted, so in a cell with a net moment it grows with the cell
T (K)  m, 384 spins  m, 1296 spins  m, 3072 spins  C (k_B a spin)  χ (μB/T a spin)  net moment / saturation  wavevector
1.66   0.883         0.879          0.877          0.83            0.0614           0.003                    0.5 0.5 0
2.05   0.858         0.852          0.849          0.98            0.0579           0.004                    0.5 0.5 0
2.72   0.810         0.801          0.797          0.96            0.0566           0.004                    0.5 0.5 0
3.6    0.741         0.728          0.721          1.12            0.0586           0.005                    0.5 0.5 0
4.79   0.599         0.571          0.561          1.92            0.069            0.006                    0.5 0.5 0
5.92   0.283         0.177          0.126          0.96            0.0634           0.007                    0.5 0.5 0
7.85   0.235         0.139          0.095          0.59            0.0688           0.008                    0.5 0.5 0.125
10     0.230         0.133          0.090          0.61            0.0617           0.009                    0.375 0.25 0.75
12.9   0.225         0.131          0.088          0.43            0.0562           0.009                    0 0 0.125

Peaks in that Monte Carlo, polymorph S7
spins  peak of m's variance (K)  maximum of smoothed C (K)  its height (k_B a spin)
384    5.51                      5.14                       1.96
1296   5.49                      5.14                       2.02
3072   5.45                      5.14                       2.43
peak of m's variance for 8 sets of couplings drawn from the fit's errors, each cooled through half as many temperatures, 384 spins (K): 5.28, 5.28, 5.43, 5.35, 5.26, 5.35, 5.34, 5.26
their standard deviation (K): 0.06
m at the lowest temperature (0.816 K), from the smallest cell to the largest: 0.940, 0.938, 0.936
the largest cell's strongest wavevector at the 29 temperatures below the peak: 0.5 0.5 0 at 29
its highest m there: 0.936

The lowest order after its own relaxation in r²SCAN+U+D4, polymorph S7. A supercell has its own k-mesh, so this energy doesn't compare with the primitive cell's
state         atoms  volume (Å³ an atom)  space group  E (eV)         gap (eV)  moments (μB)
lowest order  72     15.176               P4_2/mcm     -122977.11555  2.97      O +0.56,+0.56,+0.56,+0.56,-0.56,-0.56,-0.56,-0.56 Mn -4.28,-4.28,-4.28,-4.28,+4.28,+4.28,+4.28,+4.28



Our DFT code, the lowest of the runs with spin–orbit coupling, polymorph S7. Fully relativistic potentials give this energy a zero of its own
Magnetization: |M| = 0.0000 μB,  M = (-0.0000, -0.0000, +0.0000) μB
E sigma→0 (E₀):  -122880.470063 eV
--- Hubbard shell moments (per corrected site; Tr N in electrons; μ in μ_B) ---
  shell 0 (Mn): Tr N=5.1382  μ_S=(-4.7290, +0.7931, -0.0340)  μ_L=(-0.0001, +0.0000, +0.0000)  μ=(-4.7291, +0.7931, -0.0340)
  shell 1 (Mn): Tr N=5.1382  μ_S=(-4.7290, +0.7931, -0.0340)  μ_L=(-0.0001, +0.0000, -0.0000)  μ=(-4.7291, +0.7931, -0.0340)
  shell 2 (Mn): Tr N=5.1382  μ_S=(-4.7290, +0.7931, -0.0340)  μ_L=(-0.0001, +0.0000, -0.0000)  μ=(-4.7291, +0.7931, -0.0340)
  shell 3 (Mn): Tr N=5.1382  μ_S=(-4.7290, +0.7931, -0.0340)  μ_L=(-0.0001, +0.0000, -0.0000)  μ=(-4.7291, +0.7931, -0.0340)
  shell 4 (Mn): Tr N=5.1382  μ_S=(+4.7290, -0.7931, +0.0340)  μ_L=(+0.0001, -0.0000, -0.0000)  μ=(+4.7291, -0.7931, +0.0340)
  (the other shells' lines are left out)

Our DFT code, high-frequency dielectric tensor by linear response in HSE06, polymorph S7, and the hybrid's share of exact exchange
  2.046   -0.000   -0.001
 -0.000    2.046    0.000
 -0.001    0.000    2.132
3 / trace = 3 / 6.224 = 0.482

On the structure relaxed in r2SCAN+EpsX+D4, polymorph S7 (72 atoms, P4_2/mcm, 14.679 Å³ an atom). The gaps are between the points of a coarse k-mesh, and so are upper limits
method and order                E (eV)         gap (eV)  net moment (μB)  moments (μB)
r2SCAN+EpsX+D4, lowest order    -122926.8797   8.911     0.0              O +0.56,+0.56,+0.56,+0.56,-0.56,-0.56,-0.56,-0.56 Mn -4.34,-4.34,-4.34,-4.34,+4.34,+4.34,+4.34,+4.34
r2SCAN+EpsX+D4, parallel spins  -122926.82533  8.53      48.0             O +0.56,+0.56,+0.56,+0.56,+0.56,+0.56,+0.56,+0.56 Mn +4.34,+4.34,+4.34,+4.34,+4.34,+4.34,+4.34,+4.34
HSE06+D4, lowest order          -122761.10786  4.35      0.0              O +0.53,+0.53,+0.53,+0.53,-0.53,-0.53,-0.53,-0.53 Mn -4.27,-4.27,-4.27,-4.27,+4.27,+4.27,+4.27,+4.27

The lowest order's own cell after that relaxation, and its moments over 0.3 μB, polymorph S7
a =   0.0012  -0.0001  -8.0958  (Å; length 8.096)
b =   0.0000 -11.4255  -0.0002  (Å; length 11.425)
c = -11.4259   0.0000  -0.0018  (Å; length 11.426)
element  fractional position   moment (μB)
O        0.1784 0.4995 0.0000  +0.56
O        0.8222 0.4997 0.9998  +0.56
O        0.3221 0.4999 0.9995  +0.56
O        0.6785 0.4998 0.0001  +0.56
Mn       0.5003 0.4998 0.2462  -4.34
Mn       0.0003 0.7460 0.9999  -4.34
Mn       0.5004 0.4998 0.7536  -4.34
Mn       0.0003 0.2535 0.9999  -4.34
O        0.1785 0.9996 0.5000  -0.56
O        0.8222 0.9997 0.4998  -0.56
O        0.3221 0.9999 0.4995  -0.56
O        0.6785 0.9998 0.5001  -0.56
Mn       0.5003 0.9998 0.7462  +4.34
Mn       0.0003 0.2460 0.4999  +4.34
Mn       0.5004 0.9998 0.2536  +4.34
Mn       0.0003 0.7535 0.4999  +4.34

### Limits

An order is the lowest only among the collinear ones that were tried, and on the one state of the open shells that they started from. Any temperature is for classical spins with fitted couplings. For an open f shell that isn't half filled, those leave out the shell's large anisotropy, and the temperature is no prediction.

## Charges and bonding of MnSnOF6 in polymorph S7

It is one ordered structure, in space group P42/mcm.

Bader's analysis divides space at the surfaces across which the electron density has no gradient, so that each nucleus has a basin. The basins were found in the density of all electrons, rebuilt from the projector-augmented waves, with the weights of Yu and Trinkle in critic2. The smooth valence density was then added up in them, since a grid can't resolve the cusps at the nuclei.

The cell has 36 atoms, and these vectors in Å, which fix the axes x, y and z and all fractional coordinates: a₁ = (5.7499, -5.7497, 0.0013); a₂ = (5.7499, 5.7497, 0.0013); a₃ = (-0.0007, 0.0000, 8.1484). The density is that of r²SCAN+rVV10 in VASP at 600 eV, on a 2×2×2 mesh of k-points, and is tabulated on a grid of 144×144×144 points. A Hubbard U − J of 1.7 eV on the d shell of Mn is added, as calculated in VASP for this composition, chosen within the range tried to match HSE06's moment, and the structure is kept as it was relaxed, without a U and with the relaxation's own spins. The spins are in the lowest collinear order that was found for a cell of 36 atoms, with opposed sublattices.

```
       N       E                     dE             d eps       ncg     rms          rms(c)
DAV:   1     0.948516133568E+04    0.94852E+04   -0.11086E+05 11004   0.864E+03
DAV:   2     0.403424927881E+04   -0.54509E+04   -0.47948E+04  8384   0.225E+03
DAV:   3     0.948459698157E+03   -0.30858E+04   -0.29204E+04  9968   0.955E+02
DAV:   4    -0.816614395236E+02   -0.10301E+04   -0.95251E+03 11504   0.673E+02
DAV:   5    -0.366294245847E+03   -0.28463E+03   -0.26487E+03 11808   0.514E+02
DAV:   6    -0.449081769076E+03   -0.82788E+02   -0.78113E+02 12032   0.319E+02    0.678E+01
DAV:   7    -0.333682736757E+03    0.11540E+03   -0.28155E+02 11776   0.217E+02    0.435E+01
DAV:   8    -0.339358788191E+03   -0.56761E+01   -0.63944E+01 12032   0.102E+02    0.348E+01
DAV:   9    -0.337788474816E+03    0.15703E+01   -0.44500E+01 12024   0.983E+01    0.176E+01
DAV:  10    -0.339565167398E+03   -0.17767E+01   -0.12492E+01 11528   0.545E+01    0.133E+01
DAV:  11    -0.340025137963E+03   -0.45997E+00   -0.31725E+00 11768   0.231E+01    0.569E+00
DAV:  12    -0.340030811095E+03   -0.56731E-02   -0.10514E+00 11408   0.164E+01    0.362E+00
DAV:  13    -0.340054475552E+03   -0.23664E-01   -0.32753E-01 11976   0.605E+00    0.200E+00
DAV:  14    -0.340060403575E+03   -0.59280E-02   -0.10840E-01 11344   0.594E+00    0.137E+00
DAV:  15    -0.340055155754E+03    0.52478E-02   -0.35792E-02 11688   0.300E+00    0.406E-01
DAV:  16    -0.340056492674E+03   -0.13369E-02   -0.13615E-02 11792   0.142E+00    0.207E-01
DAV:  17    -0.340056660636E+03   -0.16796E-03   -0.35263E-03 11784   0.804E-01    0.755E-02
DAV:  18    -0.340056761342E+03   -0.10071E-03   -0.10579E-03 11152   0.455E-01    0.638E-02
DAV:  19    -0.340056807298E+03   -0.45956E-04   -0.35313E-04  8848   0.179E-01    0.199E-02
DAV:  20    -0.340056874942E+03   -0.67644E-04   -0.13909E-04  6504   0.119E-01    0.341E-02
DAV:  21    -0.340056891971E+03   -0.17029E-04   -0.48010E-05  5256   0.667E-02    0.379E-03
DAV:  22    -0.340056896670E+03   -0.46996E-05   -0.22431E-05  5168   0.603E-02
   1 F= -.34005690E+03 E0= -.34005690E+03  d E =-.592962E-11  mag=     0.0000
```

This is critic2's table, with the atoms in order of atomic number. Volumes are in bohr³, each of 0.14818 Å³. The last column has the valence electrons in each basin, and the columns cp, ncp and mult, which label the sites, aren't used. Nor are Pop and Lap, the sums of the whole density and its Laplacian, which the cusps spoil.

```
* Integrated atomic properties
# Integrable properties 1 to 4
# Id   cp   ncp   Name  Z   mult     Volume            Pop             Lap          electrons
  1    1    1      O    8   --   7.75679920E+01  8.03341378E+00 -7.21241869E-03  6.01464590E+00
  2    2    1      O    8   --   7.75679222E+01  8.03341690E+00 -7.20429969E-03  6.01464137E+00
  3    3    2      O    8   --   7.75805839E+01  8.02686177E+00 -1.29176359E-04  6.01439705E+00
  4    4    2      O    8   --   7.75806093E+01  8.02686041E+00 -1.31212905E-04  6.01439841E+00
  5    5    3      F    9   --   1.10031942E+02  9.76712509E+00  1.48807072E+00  7.75656105E+00
  6    6    4      F    9   --   1.18216619E+02  9.98763085E+00  8.38542878E-01  7.76177857E+00
  7    7    4      F    9   --   1.18216892E+02  9.98762774E+00  8.38541298E-01  7.76178664E+00
  8    8    5      F    9   --   1.22976367E+02  9.75114205E+00 -6.04199387E-01  7.75815169E+00
  9    9    5      F    9   --   1.22989465E+02  9.75144699E+00 -6.04802155E-01  7.75845096E+00
  10   10   3      F    9   --   1.10041138E+02  9.76740191E+00  1.48760137E+00  7.75684571E+00
  11   11   5      F    9   --   1.22989776E+02  9.75144482E+00 -6.04830441E-01  7.75845994E+00
  12   12   3      F    9   --   1.10040867E+02  9.76740007E+00  1.48762026E+00  7.75684095E+00
  13   13   6      F    9   --   1.18463079E+02  9.87907154E+00  7.37275526E-01  7.76174447E+00
  14   14   7      F    9   --   1.10045828E+02  9.76883945E+00  1.25884556E+00  7.75655280E+00
  15   15   8      F    9   --   1.22948067E+02  9.74297840E+00 -5.45167842E-01  7.75819750E+00
  16   16   6      F    9   --   1.18463412E+02  9.87906897E+00  7.37273312E-01  7.76175017E+00
  17   17   9      F    9   --   1.18674008E+02  9.85238352E+00  3.96017505E-01  7.76181823E+00
  18   18   9      F    9   --   1.18674051E+02  9.85238470E+00  3.96021491E-01  7.76181432E+00
  19   19   7      F    9   --   1.10045849E+02  9.76883899E+00  1.25885913E+00  7.75655120E+00
  20   20   8      F    9   --   1.22961323E+02  9.74328393E+00 -5.45682981E-01  7.75849858E+00
  21   21   7      F    9   --   1.10054627E+02  9.76911463E+00  1.25846314E+00  7.75683182E+00
  22   22   8      F    9   --   1.22947976E+02  9.74297725E+00 -5.45168454E-01  7.75819712E+00
  23   23   3      F    9   --   1.10032199E+02  9.76712367E+00  1.48808499E+00  7.75656684E+00
  24   24   8      F    9   --   1.22961287E+02  9.74328199E+00 -5.45685506E-01  7.75850339E+00
  25   25   6      F    9   --   1.18469408E+02  9.87915845E+00  7.36698552E-01  7.76183481E+00
  26   26   6      F    9   --   1.18469755E+02  9.87915940E+00  7.36709587E-01  7.76183904E+00
  27   27   7      F    9   --   1.10054634E+02  9.76911531E+00  1.25848332E+00  7.75683224E+00
  28   28   5      F    9   --   1.22976459E+02  9.75114047E+00 -6.04205826E-01  7.75815678E+00
  29   29   10     Mn   25  --   6.53244296E+01  2.25291518E+01 -8.27668178E-01  1.32756437E+01
  30   30   11     Mn   25  --   6.53256833E+01  2.25571229E+01 -8.86672230E-01  1.32756500E+01
  31   31   10     Mn   25  --   6.53244418E+01  2.25291571E+01 -8.27659043E-01  1.32756451E+01
  32   32   11     Mn   25  --   6.53256456E+01  2.25571305E+01 -8.86657771E-01  1.32756492E+01
  33   33   12     Sn   50  --   6.30615879E+01  4.84124888E+01 -1.85143572E+00  1.11560487E+01
  34   34   13     Sn   50  --   6.30636280E+01  4.92893932E+01 -2.24764853E+00  1.11561176E+01
  35   35   13     Sn   50  --   6.30636434E+01  4.92893949E+01 -2.24764248E+00  1.11561168E+01
  36   36   12     Sn   50  --   6.30616135E+01  4.84124901E+01 -1.85142439E+00  1.11560510E+01
  37    --   --    ??   --  --   1.47512234E-01  2.12735974E-04 -7.80469973E-02  2.12606935E-04
  38    --   --    ??   --  --   1.47974790E-01  2.13108611E-04 -8.38336100E-02  2.12948394E-04
------------------------------------------------------------------------------------------------
  Sum                            3.63588830E+03  5.53016448E+02 -2.94691049E-10  3.07999995E+02
```

critic2 took 13.7 s, reading the grids included, with 16 threads (AMD EPYC).

The basins hold 308.000 of the cell's 308 valence electrons, and fill 538.78 of its 538.78 Å³. An atom's charge is the valence count that the calculation gives it, less the electrons N in its basin. Its radius is that of a sphere of the basin's volume.

The moments are sums of VASP's spin density in soft-edged spheres round the atoms, as large as can be without overlapping (radii O 0.55 Å, Mn 0.94 Å). They miss the spin between the spheres, so they can lie below VASP's projected moments.

| Site | Atoms | Fractional position | Valence | N | Charge (e) | Volume (Å³) | Radius (Å) | Moment in a sphere (μB) |
| --- | --- | --- | --- | --- | --- | --- | --- | --- |
| Mn1 | 2 | 0.253 0.253 0.500 | 15 | 13.276 | +1.724 | 9.68 | 1.32 | +4.26, -4.26 |
| Mn2 | 2 | 0.747 0.253 0.000 | 15 | 13.276 | +1.724 | 9.68 | 1.32 | +4.26, -4.26 |
| Sn1 | 2 | 0.755 0.755 0.000 | 14 | 11.156 | +2.844 | 9.34 | 1.31 | 0.00, 0.00 |
| Sn2 | 2 | 0.756 0.244 0.500 | 14 | 11.156 | +2.844 | 9.35 | 1.31 | 0.00, 0.00 |
| O1 | 2 | 0.500 0.500 0.824 | 6 | 6.015 | -0.015 | 11.49 | 1.40 | +0.57, -0.57 |
| O2 | 2 | 0.500 0.500 0.676 | 6 | 6.014 | -0.014 | 11.50 | 1.40 | +0.57, -0.57 |
| F1 | 4 | 0.227 0.512 0.501 | 7 | 7.757 | -0.757 | 16.31 | 1.57 | +0.01, +0.02, -0.02, -0.01 |
| F2 | 2 | 0.250 0.250 0.243 | 7 | 7.762 | -0.762 | 17.52 | 1.61 | +0.02, -0.02 |
| F3 | 4 | 0.241 0.997 0.500 | 7 | 7.758 | -0.758 | 18.22 | 1.63 | +0.01, +0.02, -0.02, -0.01 |
| F4 | 4 | 0.750 0.249 0.257 | 7 | 7.762 | -0.762 | 17.55 | 1.61 | +0.02, -0.02, -0.02, +0.02 |
| F5 | 4 | 0.773 0.512 0.000 | 7 | 7.757 | -0.757 | 16.31 | 1.57 | +0.01, -0.01, +0.02, -0.02 |
| F6 | 4 | 0.759 0.997 0.999 | 7 | 7.758 | -0.758 | 18.22 | 1.63 | +0.01, +0.02, -0.01, -0.02 |
| F7 | 2 | 0.751 0.751 0.242 | 7 | 7.762 | -0.762 | 17.59 | 1.61 | -0.02, +0.02 |

For an error bar the charges were found again in r²SCAN+U with lighter settings: 500 eV, a 1×1×1 mesh, a grid of 120×120×120 points and no rVV10.

```
* Integrated atomic properties
# Integrable properties 1 to 4
# Id   cp   ncp   Name  Z   mult     Volume            Pop             Lap          electrons
  1    1    1      O    8   --   7.82264071E+01  8.19713410E+00 -8.34145048E-02  6.01528299E+00
  2    2    1      O    8   --   7.82264071E+01  8.19713410E+00 -8.34145048E-02  6.01528299E+00
  3    3    2      O    8   --   7.82664034E+01  8.16506887E+00 -5.08725652E-02  6.01546769E+00
  4    4    2      O    8   --   7.82664034E+01  8.16506887E+00 -5.08725652E-02  6.01546769E+00
  5    5    3      F    9   --   1.09438518E+02  9.72515507E+00 -5.03798009E-01  7.75546103E+00
  6    6    4      F    9   --   1.17777496E+02  1.00152525E+01 -4.92610854E-01  7.76134791E+00
  7    7    4      F    9   --   1.17777496E+02  1.00152525E+01 -4.92610854E-01  7.76134791E+00
  8    8    5      F    9   --   1.23008553E+02  9.83341012E+00  3.67735507E-01  7.75785028E+00
  9    9    5      F    9   --   1.23067697E+02  9.83485461E+00  3.68287581E-01  7.75929255E+00
  10   10   3      F    9   --   1.09477484E+02  9.72642219E+00 -5.04778340E-01  7.75672986E+00
  11   11   5      F    9   --   1.23067697E+02  9.83485461E+00  3.68287581E-01  7.75929255E+00
  12   12   3      F    9   --   1.09477484E+02  9.72642219E+00 -5.04778340E-01  7.75672986E+00
  13   13   6      F    9   --   1.18019720E+02  9.99969912E+00 -4.29787739E-01  7.76139565E+00
  14   14   7      F    9   --   1.09449133E+02  9.73426146E+00 -4.55043867E-01  7.75544165E+00
  15   15   8      F    9   --   1.22983624E+02  9.81031773E+00  3.53115266E-01  7.75789815E+00
  16   16   6      F    9   --   1.18019720E+02  9.99969912E+00 -4.29787739E-01  7.76139565E+00
  17   17   9      F    9   --   1.18226251E+02  1.00205457E+01 -2.76287182E-01  7.76152773E+00
  18   18   9      F    9   --   1.18226251E+02  1.00205457E+01 -2.76287182E-01  7.76152773E+00
  19   19   7      F    9   --   1.09449133E+02  9.73426146E+00 -4.55043867E-01  7.75544165E+00
  20   20   8      F    9   --   1.23044366E+02  9.81176642E+00  3.53703194E-01  7.75934270E+00
  21   21   7      F    9   --   1.09487322E+02  9.73553632E+00 -4.56011766E-01  7.75671887E+00
  22   22   8      F    9   --   1.22983624E+02  9.81031773E+00  3.53115266E-01  7.75789815E+00
  23   23   3      F    9   --   1.09438518E+02  9.72515507E+00 -5.03798009E-01  7.75546103E+00
  24   24   8      F    9   --   1.23044366E+02  9.81176642E+00  3.53703193E-01  7.75934270E+00
  25   25   6      F    9   --   1.18024764E+02  9.99978598E+00 -4.29815879E-01  7.76147066E+00
  26   26   6      F    9   --   1.18024764E+02  9.99978598E+00 -4.29815879E-01  7.76147066E+00
  27   27   7      F    9   --   1.09487322E+02  9.73553632E+00 -4.56011766E-01  7.75671887E+00
  28   28   5      F    9   --   1.23008553E+02  9.83341012E+00  3.67735507E-01  7.75785028E+00
  29   29   10     Mn   25  --   6.53013029E+01  2.24502966E+01  4.86617563E-01  1.32646955E+01
  30   30   11     Mn   25  --   6.53019668E+01  2.25152959E+01  5.62586041E-01  1.32646670E+01
  31   31   10     Mn   25  --   6.53013029E+01  2.24502966E+01  4.86617563E-01  1.32646955E+01
  32   32   11     Mn   25  --   6.53019668E+01  2.25152959E+01  5.62586041E-01  1.32646670E+01
  33   33   12     Sn   50  --   6.33959907E+01  4.55579461E+01  5.45437315E-01  1.11665828E+01
  34   34   13     Sn   50  --   6.33978490E+01  4.56133964E+01  6.26255219E-01  1.11666461E+01
  35   35   13     Sn   50  --   6.33978490E+01  4.56133964E+01  6.26255219E-01  1.11666461E+01
  36   36   12     Sn   50  --   6.33959907E+01  4.55579461E+01  5.45437315E-01  1.11665828E+01
  37    --   --    ??   --  --   2.16176299E-02  2.95084181E-05  2.33247465E-01  2.94562874E-05
  38    --   --    ??   --  --   1.88928665E-02  2.58731921E-05  2.23856265E-01  2.58397940E-05
  39    --   --    ??   --  --   5.07187653E-01  5.38260827E-04 -5.40754109E-02  5.37987032E-04
  40    --   --    ??   --  --   5.07187653E-01  5.38260827E-04 -5.40754109E-02  5.37987032E-04
  41    --   --    ??   --  --   5.07369976E-01  5.37937013E-04 -5.42378556E-02  5.37589691E-04
  42    --   --    ??   --  --   5.07369976E-01  5.37937013E-04 -5.42378555E-02  5.37589691E-04
  43    --   --    ??   --  --   5.07151129E-01  5.36092718E-04 -5.06865276E-02  5.35802503E-04
  44    --   --    ??   --  --   5.07151129E-01  5.36092718E-04 -5.06865276E-02  5.35802503E-04
  45    --   --    ??   --  --   5.07336818E-01  5.35738409E-04 -5.08690503E-02  5.35457534E-04
  46    --   --    ??   --  --   5.07336818E-01  5.35738409E-04 -5.08690503E-02  5.35457534E-04
------------------------------------------------------------------------------------------------
  Sum                            3.63588830E+03  5.41496642E+02 -1.96306305E-10  3.07999987E+02
```

critic2 took 7.8 s, reading the grids included, with 16 threads (AMD EPYC).

Then they were found with those settings in the hybrid HSE06, with no U.

```
       N       E                     dE             d eps       ncg     rms          rms(c)
DAV:   1    -0.267994503270E+03   -0.26799E+03   -0.32137E+00  1088   0.142E+01    0.810E-01
DAV:   2    -0.268049672748E+03   -0.55169E-01   -0.38336E-01  1408   0.521E+00    0.736E-01
DAV:   3    -0.268052785875E+03   -0.31131E-02   -0.24298E-02  1296   0.142E+00    0.530E-01
DAV:   4    -0.268052995444E+03   -0.20957E-03   -0.42755E-03  1008   0.666E-01    0.388E-01
DAV:   5    -0.268052935668E+03    0.59776E-04   -0.52323E-04   496   0.384E-01    0.290E-01
DAV:   6    -0.268052903495E+03    0.32173E-04   -0.41973E-04   544   0.299E-01    0.216E-01
DAV:   7    -0.268052896468E+03    0.70261E-05   -0.29813E-04   528   0.302E-01    0.160E-01
DAV:   8    -0.268052901327E+03   -0.48581E-05   -0.24949E-04   480   0.254E-01    0.120E-01
DAV:   9    -0.268052914633E+03   -0.13306E-04   -0.23148E-04   448   0.249E-01    0.883E-02
DAV:  10    -0.268052929983E+03   -0.15351E-04   -0.20236E-04   448   0.234E-01    0.660E-02
DAV:  11    -0.268052946808E+03   -0.16825E-04   -0.18183E-04   448   0.219E-01    0.485E-02
DAV:  12    -0.268052962705E+03   -0.15897E-04   -0.16045E-04   448   0.207E-01    0.364E-02
DAV:  13    -0.268052977473E+03   -0.14768E-04   -0.13853E-04   448   0.195E-01    0.267E-02
DAV:  14    -0.268052990755E+03   -0.13282E-04   -0.12310E-04   448   0.180E-01
   1 F= -.26805299E+03 E0= -.26805299E+03  d E =-.696161E-55  mag=    -0.0000
```

```
* Integrated atomic properties
# Integrable properties 1 to 4
# Id   cp   ncp   Name  Z   mult     Volume            Pop             Lap          electrons
  1    1    1      O    8   --   7.82953107E+01  8.19306722E+00 -9.20984083E-02  6.01162574E+00
  2    2    1      O    8   --   7.82952980E+01  8.19306520E+00 -9.20833169E-02  6.01162668E+00
  3    3    2      O    8   --   7.83349476E+01  8.16097633E+00 -5.91185613E-02  6.01181643E+00
  4    4    2      O    8   --   7.83348991E+01  8.16097205E+00 -5.91273700E-02  6.01181486E+00
  5    5    3      F    9   --   1.09644555E+02  9.73153373E+00 -5.13981716E-01  7.76175437E+00
  6    6    4      F    9   --   1.17886690E+02  1.00194426E+01 -4.71324530E-01  7.76556455E+00
  7    7    4      F    9   --   1.17886671E+02  1.00194404E+01 -4.71392696E-01  7.76556159E+00
  8    8    5      F    9   --   1.23063341E+02  9.83769377E+00  3.87281770E-01  7.76207394E+00
  9    9    5      F    9   --   1.23117758E+02  9.83899242E+00  3.87969361E-01  7.76337692E+00
  10   10   3      F    9   --   1.09679629E+02  9.73268899E+00 -5.14773626E-01  7.76290964E+00
  11   11   5      F    9   --   1.23117782E+02  9.83899540E+00  3.88032665E-01  7.76337916E+00
  12   12   3      F    9   --   1.09679575E+02  9.73268744E+00 -5.14819942E-01  7.76290740E+00
  13   13   6      F    9   --   1.18132237E+02  1.00039023E+01 -4.03031114E-01  7.76561072E+00
  14   14   7      F    9   --   1.09655520E+02  9.74064238E+00 -4.63655982E-01  7.76173198E+00
  15   15   8      F    9   --   1.23036889E+02  9.81461099E+00  3.71441711E-01  7.76208650E+00
  16   16   6      F    9   --   1.18132023E+02  1.00039044E+01 -4.02913663E-01  7.76561293E+00
  17   17   9      F    9   --   1.18341689E+02  1.00247317E+01 -2.43678700E-01  7.76573479E+00
  18   18   9      F    9   --   1.18341877E+02  1.00247305E+01 -2.43619817E-01  7.76573554E+00
  19   19   7      F    9   --   1.09655644E+02  9.74064119E+00 -4.63702346E-01  7.76173007E+00
  20   20   8      F    9   --   1.23091783E+02  9.81591175E+00  3.72321586E-01  7.76339444E+00
  21   21   7      F    9   --   1.09690873E+02  9.74179968E+00 -4.64532621E-01  7.76289001E+00
  22   22   8      F    9   --   1.23036992E+02  9.81461438E+00  3.71493945E-01  7.76209064E+00
  23   23   3      F    9   --   1.09644337E+02  9.73153313E+00 -5.13943226E-01  7.76175175E+00
  24   24   8      F    9   --   1.23091309E+02  9.81590818E+00  3.72275160E-01  7.76338956E+00
  25   25   6      F    9   --   1.18138274E+02  1.00039723E+01 -4.02935240E-01  7.76568085E+00
  26   26   6      F    9   --   1.18138502E+02  1.00039726E+01 -4.03036673E-01  7.76568080E+00
  27   27   7      F    9   --   1.09690922E+02  9.74179714E+00 -4.64497986E-01  7.76288574E+00
  28   28   5      F    9   --   1.23063336E+02  9.83769535E+00  3.87231299E-01  7.76207242E+00
  29   29   10     Mn   25  --   6.51698941E+01  2.24485332E+01  4.91855389E-01  1.32628562E+01
  30   30   11     Mn   25  --   6.51702616E+01  2.25135274E+01  5.69045241E-01  1.32628255E+01
  31   31   10     Mn   25  --   6.51700643E+01  2.24485383E+01  4.91856248E-01  1.32628595E+01
  32   32   11     Mn   25  --   6.51704512E+01  2.25135454E+01  5.69052858E-01  1.32628270E+01
  33   33   12     Sn   50  --   6.27320465E+01  4.55341999E+01  4.86308764E-01  1.11430082E+01
  34   34   13     Sn   50  --   6.27335233E+01  4.55896395E+01  5.66352782E-01  1.11430639E+01
  35   35   13     Sn   50  --   6.27330597E+01  4.55895611E+01  5.66099693E-01  1.11430525E+01
  36   36   12     Sn   50  --   6.27315934E+01  4.55341146E+01  4.86154775E-01  1.11429924E+01
  37    --   --    ??   --  --   2.07920779E-02  2.63080083E-05  2.33167740E-01  2.63614633E-05
  38    --   --    ??   --  --   1.76901971E-02  2.24584612E-05  2.22972358E-01  2.25023304E-05
  39    --   --    ??   --  --   5.02742501E-01  4.95025480E-04 -6.00092786E-02  4.96807376E-04
  40    --   --    ??   --  --   5.02720213E-01  4.94998639E-04 -5.99976052E-02  4.96773693E-04
  41    --   --    ??   --  --   5.02895205E-01  4.94800027E-04 -6.01423215E-02  4.96552845E-04
  42    --   --    ??   --  --   5.02880256E-01  4.94773758E-04 -6.01409191E-02  4.96528447E-04
  43    --   --    ??   --  --   5.02178158E-01  4.92459313E-04 -5.55047866E-02  4.94212080E-04
  44    --   --    ??   --  --   5.02166728E-01  4.92434535E-04 -5.55041510E-02  4.94191171E-04
  45    --   --    ??   --  --   5.02334590E-01  4.92203985E-04 -5.56695237E-02  4.93924217E-04
  46    --   --    ??   --  --   5.02338916E-01  4.92204421E-04 -5.56772235E-02  4.93928955E-04
------------------------------------------------------------------------------------------------
  Sum                            3.63588830E+03  5.41495580E+02 -1.82622563E-10  3.07999987E+02
```

The error bar is the root of the sum of the squares of the two changes in each element's mean. It covers the settings and the choice between these two functionals, and not the choice of how to divide space.

| Element | First run (e) | Lighter settings (e) | HSE06 (e) | ± |
| --- | --- | --- | --- | --- |
| Mn | +1.724 | +1.735 | +1.737 | 0.011 |
| Sn | +2.844 | +2.833 | +2.857 | 0.026 |
| O | -0.014 | -0.015 | -0.012 | 0.004 |
| F | -0.759 | -0.759 | -0.764 | 0.005 |

Hirshfeld's rule divides space otherwise. It shares the density at each point among the atoms in proportion to their free, neutral densities, and usually gives smaller charges. Here it was applied to the smooth valence density of the first run.

```
* Integrated atomic properties
# Integrable properties 1 to 4
# Id   cp   ncp   Name  Z   mult     Volume            Pop             Lap          electrons
  1    1    1      O    8   --   7.21289097E+01  7.96500644E+00 -3.19055472E-01  5.94637654E+00
  2    2    1      O    8   --   7.21289097E+01  7.96500827E+00 -3.19056268E-01  5.94637111E+00
  3    3    2      O    8   --   7.21460285E+01  7.95859926E+00 -3.18003524E-01  5.94627549E+00
  4    4    2      O    8   --   7.21460285E+01  7.95859953E+00 -3.18002754E-01  5.94627926E+00
  5    5    3      F    9   --   6.86182364E+01  9.22309885E+00 -2.16504900E+00  7.21043271E+00
  6    6    4      F    9   --   7.10712882E+01  9.43417450E+00 -2.21258829E+00  7.20620370E+00
  7    7    4      F    9   --   7.10712882E+01  9.43417085E+00 -2.21258774E+00  7.20620626E+00
  8    8    5      F    9   --   7.26609090E+01  9.19642611E+00 -2.20505004E+00  7.20128371E+00
  9    9    5      F    9   --   7.26609090E+01  9.19665352E+00 -2.20533050E+00  7.20150845E+00
  10   10   3      F    9   --   6.86182364E+01  9.22330470E+00 -2.16532367E+00  7.21064221E+00
  11   11   5      F    9   --   7.26609090E+01  9.19665011E+00 -2.20532982E+00  7.20151064E+00
  12   12   3      F    9   --   6.86182364E+01  9.22330480E+00 -2.16532187E+00  7.21064122E+00
  13   13   6      F    9   --   7.11559496E+01  9.32561550E+00 -2.20612780E+00  7.20617198E+00
  14   14   7      F    9   --   6.86270657E+01  9.22484446E+00 -2.16513116E+00  7.21045028E+00
  15   15   8      F    9   --   7.26535002E+01  9.18824135E+00 -2.20471631E+00  7.20130173E+00
  16   16   6      F    9   --   7.11559496E+01  9.32561274E+00 -2.20612551E+00  7.20617394E+00
  17   17   9      F    9   --   7.12239103E+01  9.29891234E+00 -2.20505331E+00  7.20622938E+00
  18   18   9      F    9   --   7.12239103E+01  9.29891355E+00 -2.20505548E+00  7.20622765E+00
  19   19   7      F    9   --   6.86270657E+01  9.22484441E+00 -2.16512929E+00  7.21044975E+00
  20   20   8      F    9   --   7.26535002E+01  9.18846913E+00 -2.20499570E+00  7.20152725E+00
  21   21   7      F    9   --   6.86270657E+01  9.22505063E+00 -2.16540256E+00  7.21065819E+00
  22   22   8      F    9   --   7.26535002E+01  9.18824058E+00 -2.20471489E+00  7.20130140E+00
  23   23   3      F    9   --   6.86182364E+01  9.22309622E+00 -2.16504820E+00  7.21043427E+00
  24   24   8      F    9   --   7.26535002E+01  9.18846738E+00 -2.20499557E+00  7.20152897E+00
  25   25   6      F    9   --   7.11559496E+01  9.32568753E+00 -2.20634770E+00  7.20624615E+00
  26   26   6      F    9   --   7.11559496E+01  9.32568705E+00 -2.20635041E+00  7.20624747E+00
  27   27   7      F    9   --   6.86270657E+01  9.22505196E+00 -2.16540360E+00  7.21065954E+00
  28   28   5      F    9   --   7.26609090E+01  9.19642349E+00 -2.20504972E+00  7.20128487E+00
  29   29   10     Mn   25  --   1.90541558E+02  2.38368568E+01  5.52087098E+00  1.45782932E+01
  30   30   11     Mn   25  --   1.90542594E+02  2.38648339E+01  5.51875446E+00  1.45783170E+01
  31   31   10     Mn   25  --   1.90541558E+02  2.38368594E+01  5.52086149E+00  1.45783001E+01
  32   32   11     Mn   25  --   1.90542594E+02  2.38648413E+01  5.51874997E+00  1.45783189E+01
  33   33   12     Sn   50  --   2.21408384E+02  5.04778229E+01  7.95622773E+00  1.32390591E+01
  34   34   13     Sn   50  --   2.21450154E+02  5.13546264E+01  7.95232677E+00  1.32390136E+01
  35   35   13     Sn   50  --   2.21450154E+02  5.13546271E+01  7.95232717E+00  1.32390112E+01
  36   36   12     Sn   50  --   2.21408384E+02  5.04778252E+01  7.95622760E+00  1.32390581E+01
------------------------------------------------------------------------------------------------
  Sum                            3.63588830E+03  5.53016448E+02 -3.38618023E-10  3.07999995E+02
```

critic2 took 21.5 s, reading the grids included, with 16 threads (AMD EPYC).

| Element | Valence | Mean N | Hirshfeld charge (e) | Bader charge (e) |
| --- | --- | --- | --- | --- |
| Mn | 15 | 14.578 | +0.422 | +1.724 |
| Sn | 14 | 13.239 | +0.761 | +2.844 |
| O | 6 | 5.946 | +0.054 | -0.014 |
| F | 7 | 7.206 | -0.206 | -0.759 |

The nominal charges are oxidation states that were assumed with the composition, and not calculated, so they need not be this structure's. Against them the mean Bader charges are Mn +1.72 for +4 (43%), Sn +2.84 for +4 (71%), O -0.01 for -2 (1%) and F -0.76 for -1 (76%).

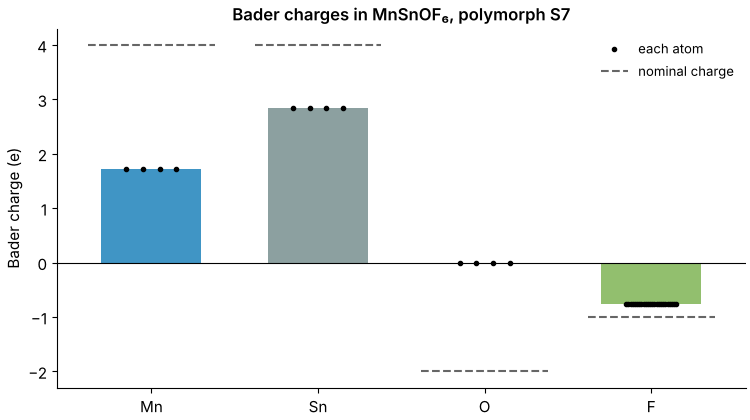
The Bader charge of each atom (dots) and each element's mean (bars), with the assumed nominal charges (dashed).

Neighbours are pairs with no third atom in the sphere that they span, and within 1.2 times either atom's nearest distance, with each distance scaled by the two covalent radii. A contact with under a fifth of the density of the densest one between the same elements is left out, as is one whose line dips twice. Along each pair's straight line the density of all electrons was interpolated, and its least value found. That lies close to the bond critical point of an unbent bond. It is low where closed shells touch, and higher where electrons are shared. Its place divides the distance into two radii.

| Pair | Distance (Å) | In the cell | Least density (e/Å³) | First radius (Å) | Second radius (Å) |
| --- | --- | --- | --- | --- | --- |
| O1–O2 | 1.204 | 2 | 3.775 | 0.60 | 0.60 |
| Sn1–F6 | 1.967 | 4 | 0.737 | 1.02 | 0.94 |
| Sn2–F3 | 1.967 | 4 | 0.737 | 1.02 | 0.94 |
| Sn1–F7 | 1.977 | 2 | 0.720 | 1.03 | 0.95 |
| Sn1–F2 | 1.977 | 2 | 0.721 | 1.03 | 0.95 |
| Sn2–F4 | 1.977 | 4 | 0.720 | 1.03 | 0.95 |
| Sn1–F5 | 1.985 | 4 | 0.708 | 1.03 | 0.95 |
| Sn2–F1 | 1.985 | 4 | 0.708 | 1.03 | 0.95 |
| Mn1–F3 | 2.081 | 4 | 0.391 | 1.04 | 1.04 |
| Mn2–F6 | 2.081 | 4 | 0.391 | 1.04 | 1.04 |
| Mn1–F2 | 2.098 | 2 | 0.375 | 1.05 | 1.05 |
| Mn1–F7 | 2.099 | 2 | 0.375 | 1.05 | 1.05 |
| Mn2–F4 | 2.099 | 4 | 0.375 | 1.05 | 1.05 |
| Mn1–F1 | 2.116 | 4 | 0.360 | 1.06 | 1.06 |
| Mn2–F5 | 2.116 | 4 | 0.360 | 1.06 | 1.06 |

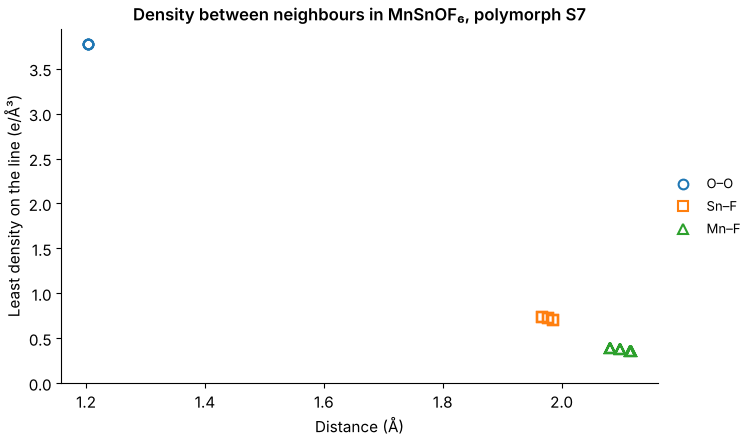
The least electron density on the straight line between each pair of neighbours, against their distance.

This is the density in e/Å³ along the densest contact of each pair of elements, against the share of the way from the first atom to the second.

| Share | O–O, 1.20 Å | Sn–F, 1.97 Å | Mn–F, 2.08 Å |
| --- | --- | --- | --- |
| 0.15 | 15.5 | 35.3 | 21 |
| 0.20 | 7.26 | 23 | 13 |
| 0.25 | 5.62 | 13.4 | 6.64 |
| 0.30 | 4.95 | 6.62 | 3.15 |
| 0.35 | 4.45 | 3.17 | 1.5 |
| 0.40 | 4.08 | 1.61 | 0.771 |
| 0.45 | 3.85 | 0.963 | 0.472 |
| 0.50 | 3.77 | 0.75 | 0.391 |
| 0.55 | 3.85 | 0.777 | 0.448 |
| 0.60 | 4.08 | 1 | 0.641 |
| 0.65 | 4.45 | 1.47 | 1.04 |
| 0.70 | 4.95 | 2.29 | 1.78 |
| 0.75 | 5.62 | 3.7 | 3.09 |
| 0.80 | 7.26 | 5.96 | 5.36 |
| 0.85 | 15.5 | 9.15 | 8.75 |

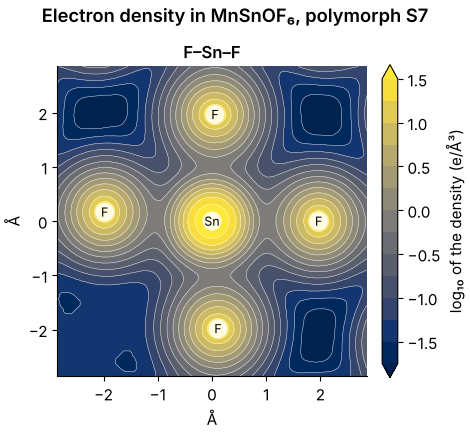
The density of all electrons in a plane through F–Sn–F, with contours a quarter of a decade apart. Atoms within 0.35 Å of a plane are labelled.

The electron localisation function, ELF, is near 1 where electrons pair, 0.5 in a uniform gas, and near 0 between closed shells. It was found from the smooth valence orbitals, as the mean of the two spins', on a grid of 50×50×50 points, so it is only qualitative near a nucleus, and means nothing inside the cores. These are its values along the same lines.

| Share | O–O | Sn–F | Mn–F |
| --- | --- | --- | --- |
| 0.25 | 0.47 | 0.03 | 0.72 |
| 0.30 | 0.59 | 0.09 | 0.62 |
| 0.35 | 0.68 | 0.16 | 0.39 |
| 0.40 | 0.76 | 0.20 | 0.19 |
| 0.45 | 0.81 | 0.21 | 0.09 |
| 0.50 | 0.82 | 0.22 | 0.09 |
| 0.55 | 0.81 | 0.34 | 0.25 |
| 0.60 | 0.76 | 0.54 | 0.49 |
| 0.65 | 0.68 | 0.71 | 0.70 |
| 0.70 | 0.59 | 0.80 | 0.81 |
| 0.75 | 0.47 | 0.80 | 0.82 |

| Pair | Mean ELF where the density is least |
| --- | --- |
| O–O | 0.82 |
| Sn–F | 0.25 |
| Mn–F | 0.10 |

Its maxima above 0.6 that lie over 0.45 Å from every nucleus mark bonding pairs, lone pairs, or the closed outer shell of an anion or a cation. One this close to a heavy atom can lie inside its core. In a void with almost no density the function is unreliable. Those over 0.5 Å beyond the nearest atom's covalent radius aren't listed. This is the highest beside each site.

| Nearest site | ELF | Fractional position | Distance (Å) | Next nearest | Its distance (Å) |
| --- | --- | --- | --- | --- | --- |
| O2 | 0.90 | 0.460 0.460 0.640 | 0.55 | O1 | 1.57 |
| O1 | 0.90 | 0.500 0.440 0.860 | 0.57 | O2 | 1.58 |
| F5 | 0.85 | 0.160 0.500 0.000 | 0.56 | Mn2 | 2.15 |
| F1 | 0.85 | 0.840 0.500 0.500 | 0.56 | Mn1 | 2.15 |
| F3 | 0.85 | 0.180 0.020 0.480 | 0.55 | Mn1 | 1.99 |
| F6 | 0.85 | 0.180 0.980 0.980 | 0.56 | Mn2 | 1.99 |
| F7 | 0.85 | 0.200 0.200 0.740 | 0.58 | Mn1 | 2.05 |
| F4 | 0.85 | 0.700 0.200 0.240 | 0.59 | Mn2 | 2.04 |
| F2 | 0.85 | 0.300 0.200 0.260 | 0.59 | Mn1 | 2.04 |
| Mn1 | 0.72 | 0.700 0.780 0.500 | 0.47 | F1 | 1.73 |
| Mn2 | 0.72 | 0.300 0.780 0.000 | 0.47 | F5 | 1.72 |

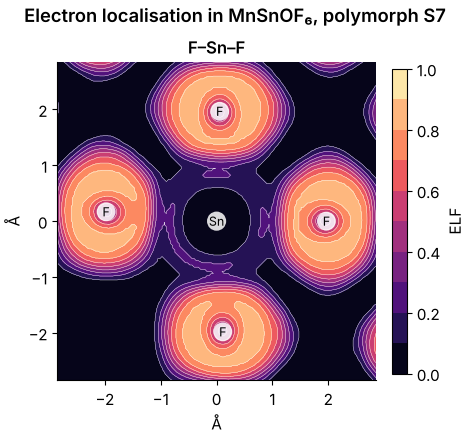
The electron localisation function of the valence electrons in a plane through F–Sn–F. Atoms within 0.35 Å of a plane are labelled, and values inside their cores mean nothing. Any specks or ragged edges where the density is low are numerical noise.

VASP averages an electron's electrostatic energy in the smooth density over a small sphere round each nucleus. Between atoms of one element, a lower energy tends to bind the core electrons more tightly. It isn't a core level, which also feels exchange and correlation, and the true shape of the atom's own shells inside its sphere. So calculated core levels can split by more or less. These are VASP's values in eV, with the atoms in order of atomic number.

```
 average (electrostatic) potential at core
       1-126.0433       2-126.0434       3-126.0436       4-126.0436       5-121.3543
       6-121.3757       7-121.3756       8-121.2883       9-121.2846      10-121.3508
      11-121.2845      12-121.3508      13-121.3765      14-121.3540      15-121.2871
      16-121.3765      17-121.3769      18-121.3769      19-121.3540      20-121.2834
      21-121.3504      22-121.2871      23-121.3543      24-121.2833      25-121.3758
      26-121.3759      27-121.3504      28-121.2883      29 -96.6413      30 -96.6407
      31 -96.6415      32 -96.6409      33 -85.3934      34 -85.3935      35 -85.3936
      36 -85.3934
```

| Site | Energy at the core (eV) | Below the element's mean (eV) | Madelung potential of the Bader charges (V) | Of the nominal charges (V) |
| --- | --- | --- | --- | --- |
| Mn1 | -96.641 | 0.00 | -17.93 | -35.68 |
| Mn2 | -96.641 | 0.00 | -17.93 | -35.68 |
| Sn1 | -85.393 | 0.00 | -26.36 | -37.10 |
| Sn2 | -85.394 | 0.00 | -26.36 | -37.09 |
| O1 | -126.043 | 0.00 | -0.80 | -8.28 |
| O2 | -126.044 | 0.00 | -0.81 | -8.28 |
| F1 | -121.353 | +0.01 | +10.24 | +10.56 |
| F2 | -121.376 | +0.04 | +10.17 | +14.97 |
| F3 | -121.286 | -0.05 | +9.92 | +20.09 |
| F4 | -121.376 | +0.04 | +10.17 | +15.02 |
| F5 | -121.352 | +0.01 | +10.24 | +10.56 |
| F6 | -121.285 | -0.05 | +9.92 | +20.09 |
| F7 | -121.377 | +0.04 | +10.17 | +15.06 |

The Madelung potentials are Ewald sums over point charges at the other nuclei. A higher one binds electrons more tightly, but it leaves out the atom's own charge and the shapes of its neighbours, so it need not follow small shifts. Their energy, E = ½ Σ qV, is -8.44 eV per atom with the Bader charges and -20.33 with the nominal ones.

## Thermal expansion and heat capacity of polymorph S7

The phonons here are calculated in the learned interatomic potential that was used for the structure search.

A harmonic crystal doesn't expand. A real one does because its frequencies change with strain, so that straining it can lower the phonons' free energy at the cost of some elastic energy. Two routes are taken. The first expands to first order about the static structure, which gives every direction. The second finds the least of the free energy over several volumes, which also gives the bulk modulus against temperature, but it keeps the static shape of the cell at each volume. Neither includes the change of frequency that the phonons' own amplitudes bring.

### Polymorph S7

The structure (P4_2/mcm, 36 atoms) was taken from DFT and relaxed again in the learned potential, since phonons need a structure at rest in the forces that are used. Its volume went from 14.966 to 14.925 Å³ per atom, a change of −0.3%, and the furthest that an atom moved within the cell was 0.026 Å. The conventional cell is then a = 8.124, b = 8.124 and c = 8.140 Å, with α = 90.0°, β = 90.0° and γ = 90.0°.

The force constants come from moving each of the 36 atoms of the primitive cell by ±0.02 Å along three axes, in a supercell of 2952 atoms whose shortest repeat is 37.2 Å. On a mesh of 8×8×8 wave vectors, which avoids Γ, the frequencies reach 49.11 THz and average 8.61 THz. The lowest is 0.48 THz, so none is imaginary.

The mesh's modes are spread as follows, per atom of the crystal. Each mode is divided among the elements by their shares of its kinetic energy.

| Frequency (THz) | All | O | F | Mn | Sn |
| --- | --- | --- | --- | --- | --- |
| 0.00 to 1.64 | 0.1570 | 0.0479 | 0.0817 | 0.0081 | 0.0193 |
| 1.64 to 3.27 | 0.4399 | 0.0452 | 0.2800 | 0.0266 | 0.0881 |
| 3.27 to 4.91 | 0.4018 | 0.0927 | 0.2423 | 0.0188 | 0.0481 |
| 4.91 to 6.55 | 0.5856 | 0.0559 | 0.3400 | 0.1719 | 0.0178 |
| 6.55 to 8.19 | 0.4532 | 0.0327 | 0.3243 | 0.0478 | 0.0484 |
| 8.19 to 9.82 | 0.2402 | 0.0033 | 0.1222 | 0.0566 | 0.0582 |
| 13.10 to 14.73 | 0.0994 | 0.0000 | 0.0981 | 0.0003 | 0.0010 |
| 14.73 to 16.37 | 0.1198 | 0.0000 | 0.1162 | 0.0006 | 0.0030 |
| 16.37 to 18.01 | 0.2274 | 0.0000 | 0.1928 | 0.0006 | 0.0341 |
| 18.01 to 19.65 | 0.1799 | 0.0000 | 0.1645 | 0.0017 | 0.0137 |
| 19.65 to 21.28 | 0.0401 | 0.0000 | 0.0379 | 0.0004 | 0.0018 |
| 47.48 to 49.11 | 0.0556 | 0.0556 | 0.0000 | 0.0000 | 0.0000 |

#### Heat capacity and entropy

With x = hν/kT, a mode adds k·x²eˣ/(eˣ − 1)² to the heat capacity, k[x/(eˣ − 1) − ln(1 − e⁻ˣ)] to the entropy, and hν/2 + kT ln(1 − e⁻ˣ) to the free energy. These are averaged over the mesh, and given per atom. The mean square frequency is 134.37 THz², which corresponds to a Debye temperature of (h/k)·√(5⟨ν²⟩/3) = 718 K.

| T (K) | Free energy (meV) | Energy (meV) | Entropy (k) | Cv (k) | Cv (J/(g K)) |
| --- | --- | --- | --- | --- | --- |
| 0 | 53.40 | 53.40 | 0.0000 | 0.0000 | 0.0000 |
| 30 | 53.29 | 53.65 | 0.1372 | 0.2931 | 0.0722 |
| 40 | 53.13 | 53.97 | 0.2453 | 0.4688 | 0.1155 |
| 50 | 52.87 | 54.46 | 0.3695 | 0.6515 | 0.1606 |
| 75 | 51.70 | 56.34 | 0.7172 | 1.0805 | 0.2663 |
| 100 | 49.77 | 59.05 | 1.0768 | 1.4199 | 0.3499 |
| 125 | 47.07 | 62.39 | 1.4226 | 1.6776 | 0.4134 |
| 150 | 43.65 | 66.23 | 1.7469 | 1.8786 | 0.4630 |
| 200 | 34.84 | 75.00 | 2.3303 | 2.1711 | 0.5351 |
| 250 | 23.68 | 84.81 | 2.8373 | 2.3685 | 0.5837 |
| 300 | 10.48 | 95.33 | 3.2820 | 2.5053 | 0.6174 |
| 350 | −4.53 | 106.34 | 3.6759 | 2.6027 | 0.6414 |
| 400 | −21.14 | 117.72 | 4.0284 | 2.6741 | 0.6590 |
| 450 | −39.19 | 129.36 | 4.3466 | 2.7280 | 0.6723 |
| 500 | −58.55 | 141.21 | 4.6362 | 2.7695 | 0.6825 |
| 600 | −100.76 | 165.35 | 5.1468 | 2.8287 | 0.6971 |
| 700 | −147.05 | 189.90 | 5.5860 | 2.8679 | 0.7068 |
| 800 | −196.88 | 214.74 | 5.9708 | 2.8953 | 0.7135 |
| 900 | −249.83 | 239.78 | 6.3130 | 2.9151 | 0.7184 |
| 1000 | −305.59 | 264.97 | 6.6210 | 2.9298 | 0.7220 |

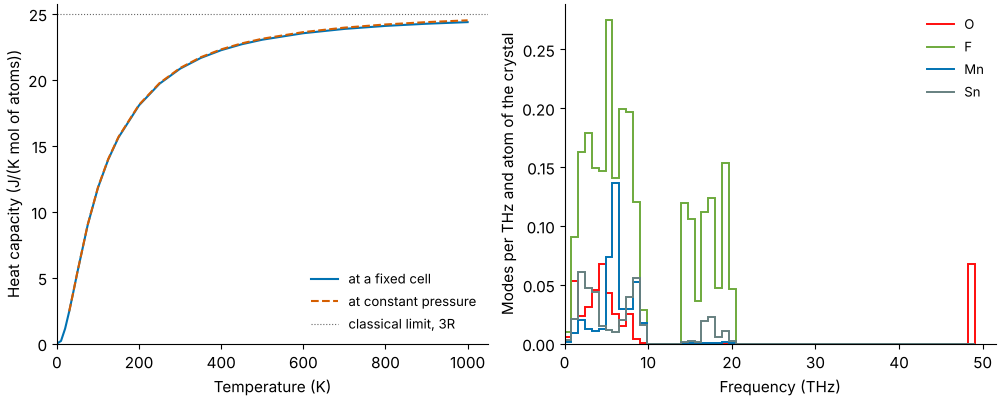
The lattice's heat capacity in S7 (left), and the density of the phonons from which it comes, divided among the elements by their shares of each mode's kinetic energy (right).

#### Stiffness

The cell was strained by ±0.6% in each of the six Voigt directions, with shears as engineering strains, and its atoms were relaxed each time. x, y and z are the Cartesian axes in which the conventional cell's unit vectors are a = (0.707, −0.707, 0.000), b = (0.707, 0.707, 0.000), c = (0.000, 0.000, 1.000). Stresses are in GPa, and positive in tension.

| Strain | xx | yy | zz | yz | xz | xy | Energy (meV/atom) | Largest shift (Å) |
| --- | --- | --- | --- | --- | --- | --- | --- | --- |
| +xx | 0.674 | 0.483 | 0.164 | 0.000 | 0.000 | 0.000 | 0.192 | 0.009 |
| −xx | −0.703 | −0.513 | −0.164 | 0.000 | 0.000 | 0.000 | 0.197 | 0.009 |
| +yy | 0.483 | 0.674 | 0.164 | 0.000 | 0.000 | 0.000 | 0.192 | 0.009 |
| −yy | −0.513 | −0.703 | −0.164 | 0.000 | 0.000 | 0.000 | 0.197 | 0.009 |
| +zz | 0.163 | 0.163 | 0.976 | 0.000 | 0.000 | 0.000 | 0.277 | 0.008 |
| −zz | −0.165 | −0.165 | −1.078 | 0.000 | 0.000 | 0.000 | 0.296 | 0.008 |
| +yz | 0.001 | −0.002 | 0.001 | 0.080 | 0.000 | 0.000 | 0.022 | 0.019 |
| −yz | 0.001 | −0.002 | 0.001 | −0.080 | 0.000 | 0.000 | 0.022 | 0.019 |
| +xz | −0.002 | 0.001 | 0.000 | 0.000 | 0.080 | 0.000 | 0.022 | 0.019 |
| −xz | −0.002 | 0.001 | 0.001 | 0.000 | −0.080 | 0.000 | 0.022 | 0.019 |
| +xy | −0.011 | −0.011 | −0.001 | 0.000 | 0.000 | 0.433 | 0.123 | 0.007 |
| −xy | −0.011 | −0.011 | −0.001 | 0.000 | 0.000 | −0.433 | 0.123 | 0.007 |

Each column of the stiffness is the difference between two such stresses over 0.012. So C₁₁ = (0.674 − (−0.703))/0.012 = 114.8 GPa. Making the matrix symmetric and giving it the relaxed structure's symmetry changes no entry by more than 0.1 GPa.

| C (GPa) | xx | yy | zz | yz | xz | xy |
| --- | --- | --- | --- | --- | --- | --- |
| xx | 114.8 | 82.9 | 27.3 | 0.0 | 0.0 | 0.0 |
| yy | 82.9 | 114.8 | 27.3 | 0.0 | 0.0 | 0.0 |
| zz | 27.3 | 27.3 | 171.1 | 0.0 | 0.0 | 0.0 |
| yz | 0.0 | 0.0 | 0.0 | 13.3 | 0.0 | 0.0 |
| xz | 0.0 | 0.0 | 0.0 | 0.0 | 13.3 | 0.0 |
| xy | 0.0 | 0.0 | 0.0 | 0.0 | 0.0 | 72.2 |

Its least eigenvalue is 13.3 GPa, so it resists every strain. Its inverse is the compliance S, and one over the sum of S's upper left nine entries is the static bulk modulus under even pressure, 75.1 GPa.

#### Grüneisen parameters

The force constants were calculated again in each of the twelve strained cells. A mode with eigenvector e and angular frequency ω then has γᵢ = −⟨e|∂D/∂εᵢ|e⟩/(2ω²) = −∂ln ω/∂εᵢ, where D is the dynamical matrix, and its volume parameter is the mean of γ along x, y and z. The optical modes at Γ are these. Each tensor is given the relaxed structure's symmetry, since a supercell can have less. Modes within 0.005 THz share their mean. No separate long-range electric term is added to the phonons, so the splitting of longitudinal from transverse optical modes is missing at Γ and rough near it.

| Mode | THz | Mostly | γ xx | γ yy | γ zz | γ volume |
| --- | --- | --- | --- | --- | --- | --- |
| 4 | 0.95 | F 64% | −13.45 | −13.45 | −28.67 | −18.53 |
| 5 | 0.96 | F 64% | −12.90 | −12.90 | −27.45 | −17.75 |
| 6 | 1.15 | F 100% | −26.23 | −26.23 | −44.52 | −32.33 |
| 7 | 1.34 | F 31% | 3.52 | 3.52 | −5.96 | 0.36 |
| 8 | 1.34 | F 31% | 3.52 | 3.52 | −5.96 | 0.36 |
| 9 | 1.43 | F 68% | −6.79 | −6.79 | −14.35 | −9.31 |
| 10 | 1.44 | F 68% | −6.79 | −6.79 | −14.35 | −9.31 |
| 11 | 1.53 | F 42% | −3.39 | −3.39 | −1.91 | −2.90 |
| 12 | 1.72 | F 96% | −9.54 | −9.54 | −18.65 | −12.58 |
| 13 | 1.78 | Sn 44% | −0.26 | −0.26 | 0.22 | −0.10 |
| 14 | 2.08 | F 44% | −0.79 | −0.79 | −2.33 | −1.30 |
| 15 | 2.09 | F 44% | −0.88 | −0.88 | −2.21 | −1.32 |
| 16 | 2.15 | O 40% | 0.99 | 0.99 | −2.30 | −0.11 |
| 17 | 2.16 | O 41% | 0.99 | 0.99 | −2.30 | −0.11 |
| 18 | 2.28 | F 70% | −6.72 | −6.72 | −2.21 | −5.22 |
| 19 | 2.60 | F 93% | −6.66 | −6.66 | −0.33 | −4.55 |
| 20 | 2.63 | Sn 54% | −0.44 | −0.44 | −2.27 | −1.05 |
| 21 | 2.65 | Sn 50% | −2.19 | −2.19 | 0.30 | −1.36 |
| 22 | 2.75 | F 51% | −2.67 | −2.67 | −1.81 | −2.39 |
| 23 | 3.26 | F 72% | −1.29 | −1.29 | −1.23 | −1.27 |
| 24 | 3.40 | O 58% | −0.55 | −0.55 | 2.40 | 0.43 |
| 25 | 3.47 | F 100% | −2.14 | −2.14 | −1.90 | −2.06 |
| 26 | 3.85 | O 51% | 0.56 | 0.56 | −0.58 | 0.18 |
| 27 | 3.85 | O 51% | 0.56 | 0.56 | −0.58 | 0.18 |
| 28 | 4.02 | F 80% | −1.02 | −1.02 | −0.39 | −0.81 |
| 29 | 4.02 | F 80% | −1.02 | −1.02 | −0.39 | −0.81 |
| 30 | 4.18 | O 48% | −0.16 | −0.16 | 2.18 | 0.62 |
| 31 | 4.19 | O 48% | −0.16 | −0.16 | 2.18 | 0.62 |
| 32 | 4.48 | F 100% | −1.91 | −1.91 | −1.35 | −1.72 |
| 33 | 4.52 | O 55% | 0.19 | 0.19 | −0.15 | 0.07 |
| 34 | 4.56 | F 89% | 0.04 | 0.04 | −0.60 | −0.17 |
| 35 | 4.57 | F 89% | 0.04 | 0.04 | −0.60 | −0.17 |
| 36 | 4.73 | F 100% | −1.85 | −1.85 | −0.39 | −1.37 |
| 37 | 4.99 | F 97% | −0.06 | −0.06 | −1.50 | −0.54 |
| 38 | 5.07 | F 86% | 0.59 | 0.59 | −1.83 | −0.21 |
| 39 | 5.08 | F 86% | 0.59 | 0.59 | −1.83 | −0.21 |
| 40 | 5.14 | F 81% | 1.56 | 1.56 | −0.98 | 0.72 |
| 41 | 5.15 | F 75% | 0.80 | 0.80 | −3.32 | −0.57 |
| 42 | 5.27 | F 61% | 1.82 | 1.82 | −1.21 | 0.81 |
| 43 | 5.27 | F 61% | 1.82 | 1.82 | −1.21 | 0.81 |
| 44 | 5.30 | F 73% | 1.19 | 1.19 | −3.28 | −0.30 |
| 45 | 5.39 | F 71% | −0.74 | −0.74 | 0.21 | −0.42 |
| 46 | 5.40 | F 71% | −0.74 | −0.74 | 0.21 | −0.42 |
| 47 | 5.51 | F 58% | −0.11 | −0.11 | 6.45 | 2.08 |
| 48 | 5.63 | F 64% | −1.37 | −1.37 | 2.85 | 0.03 |
| 49 | 5.65 | F 61% | 3.05 | 3.05 | 0.01 | 2.04 |
| 50 | 5.73 | F 70% | 0.63 | 0.63 | −0.59 | 0.23 |
| 51 | 5.73 | F 69% | 0.63 | 0.63 | −0.59 | 0.23 |
| 52 | 5.77 | F 57% | −0.10 | −0.10 | 2.47 | 0.76 |
| 53 | 5.77 | F 57% | −0.10 | −0.10 | 2.47 | 0.76 |
| 54 | 5.90 | F 69% | 1.92 | 1.92 | −0.05 | 1.26 |
| 55 | 5.94 | F 71% | 1.79 | 1.79 | −0.23 | 1.11 |
| 56 | 6.08 | F 60% | 1.58 | 1.58 | 0.50 | 1.22 |
| 57 | 6.47 | F 56% | 0.83 | 0.83 | 0.40 | 0.69 |
| 58 | 6.47 | F 56% | 0.83 | 0.83 | 0.40 | 0.69 |
| 59 | 6.54 | F 88% | −0.21 | −0.21 | −0.04 | −0.15 |
| 60 | 6.59 | F 100% | −0.30 | −0.30 | −0.55 | −0.38 |
| 61 | 6.85 | F 83% | −0.06 | −0.06 | 0.25 | 0.05 |
| 62 | 6.85 | F 83% | −0.06 | −0.06 | 0.25 | 0.05 |
| 63 | 7.53 | F 99% | 0.04 | 0.04 | −0.19 | −0.03 |
| 64 | 7.62 | F 87% | 0.16 | 0.16 | 0.28 | 0.20 |
| 65 | 7.62 | F 94% | 0.16 | 0.16 | 0.28 | 0.20 |
| 66 | 7.62 | F 89% | 0.16 | 0.16 | 0.28 | 0.20 |
| 67 | 7.66 | F 74% | 0.20 | 0.20 | 0.80 | 0.40 |
| 68 | 7.66 | F 74% | 0.20 | 0.20 | 0.80 | 0.40 |
| 69 | 7.91 | F 59% | 0.41 | 0.41 | −0.17 | 0.22 |
| 70 | 8.08 | Sn 40% | −0.16 | −0.16 | 2.73 | 0.80 |
| 71 | 8.09 | F 100% | −0.16 | −0.16 | 2.73 | 0.80 |
| 72 | 8.12 | Mn 37% | 2.21 | 2.21 | −0.53 | 1.30 |
| 73 | 8.12 | Mn 37% | 2.21 | 2.21 | −0.53 | 1.30 |
| 74 | 8.46 | F 56% | 1.64 | 1.64 | 0.01 | 1.10 |
| 75 | 8.54 | Mn 35% | −0.63 | −0.63 | 4.35 | 1.03 |
| 76 | 8.54 | Mn 35% | −0.63 | −0.63 | 4.35 | 1.03 |
| 77 | 8.61 | Sn 35% | 1.86 | 1.86 | −0.52 | 1.06 |
| 78 | 8.61 | Sn 35% | 1.86 | 1.86 | −0.52 | 1.06 |
| 79 | 8.92 | F 37% | 1.85 | 1.85 | −0.28 | 1.14 |
| 80 | 9.48 | F 41% | 1.25 | 1.25 | −0.68 | 0.61 |
| 81 | 9.58 | F 39% | −0.58 | −0.58 | 3.35 | 0.73 |
| 82 | 9.81 | F 44% | 1.52 | 1.52 | −0.35 | 0.90 |
| 83 | 14.20 | F 99% | 1.39 | 1.39 | 2.93 | 1.90 |
| 84 | 14.21 | F 99% | 2.42 | 2.42 | 0.72 | 1.85 |
| 85 | 14.22 | F 99% | 2.39 | 2.39 | 0.79 | 1.85 |
| 86 | 14.22 | F 99% | 1.66 | 1.66 | 2.39 | 1.90 |
| 87 | 14.22 | F 100% | 1.66 | 1.66 | 2.39 | 1.90 |
| 88 | 16.62 | F 91% | 1.58 | 1.58 | 1.00 | 1.39 |
| 89 | 16.75 | F 92% | 1.87 | 1.87 | 0.40 | 1.38 |
| 90 | 16.75 | F 92% | 1.87 | 1.87 | 0.40 | 1.38 |
| 91 | 17.22 | F 84% | 1.77 | 1.77 | 0.72 | 1.42 |
| 92 | 17.30 | F 86% | 1.81 | 1.81 | 0.77 | 1.46 |
| 93 | 17.30 | F 86% | 1.81 | 1.81 | 0.77 | 1.46 |
| 94 | 17.32 | F 85% | 0.50 | 0.50 | 3.61 | 1.54 |
| 95 | 17.32 | F 84% | 0.50 | 0.50 | 3.61 | 1.54 |
| 96 | 17.32 | F 84% | 0.50 | 0.50 | 3.61 | 1.54 |
| 97 | 17.38 | F 83% | 0.49 | 0.49 | 3.48 | 1.49 |
| 98 | 17.61 | F 84% | 1.97 | 1.97 | 0.48 | 1.48 |
| 99 | 17.62 | F 95% | 0.90 | 0.90 | 2.57 | 1.46 |
| 100 | 17.66 | F 83% | 1.92 | 1.92 | 0.48 | 1.44 |
| 101 | 18.00 | F 92% | 1.94 | 1.94 | 0.64 | 1.51 |
| 102 | 18.00 | F 92% | 1.94 | 1.94 | 0.64 | 1.51 |
| 103 | 19.19 | F 99% | 1.15 | 1.15 | 1.29 | 1.19 |
| 104 | 19.19 | F 99% | 1.15 | 1.15 | 1.29 | 1.19 |
| 105 | 19.33 | F 99% | 1.59 | 1.59 | 0.56 | 1.25 |
| 106 | 19.73 | F 99% | 1.28 | 1.28 | 1.12 | 1.23 |
| 107 | 49.08 | O 100% | 0.08 | 0.08 | −0.01 | 0.05 |
| 108 | 49.12 | O 100% | 0.06 | 0.06 | 0.00 | 0.04 |

Over the whole mesh, with the branches numbered by frequency at each wave vector:

| Branch | Range (THz) | Mean γ | Its standard deviation | Heat capacity at 300 K (k) | Mostly |
| --- | --- | --- | --- | --- | --- |
| 1 | 0.48 to 1.08 | −13.53 | 11.80 | 0.999 | F 52% |
| 2 | 0.49 to 1.27 | −6.77 | 6.79 | 0.998 | F 50% |
| 3 | 0.67 to 1.46 | −7.50 | 6.22 | 0.997 | F 55% |
| 4 | 0.93 to 1.51 | −4.44 | 3.65 | 0.996 | F 51% |
| 5 | 1.00 to 2.28 | −2.11 | 2.78 | 0.995 | F 50% |
| 6 | 1.24 to 2.33 | −2.85 | 3.88 | 0.994 | F 54% |
| 7 | 1.32 to 2.36 | −3.89 | 4.03 | 0.993 | F 60% |
| 8 | 1.38 to 2.41 | −3.42 | 4.01 | 0.992 | F 61% |
| 9 | 1.50 to 2.42 | −3.13 | 2.86 | 0.991 | F 63% |
| 10 | 1.51 to 2.46 | −2.66 | 2.24 | 0.990 | F 64% |
| 11 | 1.62 to 2.58 | −2.51 | 1.78 | 0.990 | F 64% |
| 12 | 1.76 to 2.60 | −2.66 | 2.45 | 0.989 | F 67% |
| 13 | 1.85 to 2.61 | −2.13 | 1.53 | 0.988 | F 67% |
| 14 | 2.01 to 2.63 | −1.23 | 1.35 | 0.988 | F 63% |
| 15 | 2.08 to 2.70 | −0.68 | 1.20 | 0.987 | F 60% |
| 16 | 2.12 to 2.80 | −1.20 | 1.39 | 0.985 | F 68% |
| 17 | 2.20 to 2.90 | −1.24 | 1.32 | 0.985 | F 68% |
| 18 | 2.33 to 3.03 | −1.23 | 1.31 | 0.983 | F 68% |
| 19 | 2.59 to 3.37 | −0.77 | 0.92 | 0.981 | F 60% |
| 20 | 2.68 to 3.45 | −0.59 | 1.23 | 0.980 | F 61% |
| 21 | 2.70 to 3.50 | −0.51 | 0.91 | 0.979 | F 61% |
| 22 | 2.86 to 3.55 | −0.55 | 1.01 | 0.978 | F 65% |
| 23 | 3.02 to 3.69 | −0.15 | 0.93 | 0.976 | F 62% |
| 24 | 3.24 to 3.70 | 0.01 | 1.05 | 0.974 | F 63% |
| 25 | 3.29 to 3.85 | −0.03 | 0.58 | 0.973 | F 57% |
| 26 | 3.30 to 3.92 | −0.25 | 0.63 | 0.971 | F 66% |
| 27 | 3.74 to 4.04 | −0.22 | 0.43 | 0.969 | F 60% |
| 28 | 3.85 to 4.08 | −0.09 | 0.31 | 0.967 | F 58% |
| 29 | 3.94 to 4.14 | 0.01 | 0.25 | 0.966 | F 53% |
| 30 | 4.10 to 4.32 | 0.12 | 0.27 | 0.963 | F 50% |
| 31 | 4.20 to 4.49 | 0.00 | 0.29 | 0.962 | F 54% |
| 32 | 4.31 to 4.54 | 0.04 | 0.30 | 0.959 | F 57% |
| 33 | 4.39 to 4.67 | −0.45 | 0.54 | 0.958 | F 65% |
| 34 | 4.45 to 4.71 | −0.39 | 0.46 | 0.956 | F 70% |
| 35 | 4.56 to 4.90 | −0.24 | 0.78 | 0.954 | F 62% |
| 36 | 4.67 to 5.00 | −0.45 | 0.73 | 0.952 | F 69% |
| 37 | 4.99 to 5.11 | −0.24 | 0.15 | 0.947 | F 74% |
| 38 | 5.05 to 5.13 | −0.15 | 0.18 | 0.947 | F 75% |
| 39 | 5.10 to 5.35 | −0.10 | 0.16 | 0.945 | F 79% |
| 40 | 5.13 to 5.44 | −0.06 | 0.30 | 0.944 | F 75% |
| 41 | 5.15 to 5.48 | −0.12 | 0.23 | 0.943 | F 75% |
| 42 | 5.19 to 5.48 | 0.17 | 0.27 | 0.942 | F 68% |
| 43 | 5.27 to 5.53 | 0.17 | 0.24 | 0.941 | F 67% |
| 44 | 5.28 to 5.60 | 0.31 | 0.32 | 0.940 | F 66% |
| 45 | 5.33 to 5.75 | 0.45 | 0.33 | 0.938 | F 61% |
| 46 | 5.38 to 5.82 | 0.46 | 0.33 | 0.937 | F 59% |
| 47 | 5.50 to 5.89 | 0.92 | 0.38 | 0.935 | F 51% |
| 48 | 5.60 to 5.95 | 0.93 | 0.39 | 0.933 | F 53% |
| 49 | 5.65 to 6.01 | 1.02 | 0.45 | 0.931 | F 49% |
| 50 | 5.68 to 6.02 | 1.07 | 0.37 | 0.930 | F 49% |
| 51 | 5.74 to 6.11 | 1.16 | 0.36 | 0.929 | F 47% |
| 52 | 5.78 to 6.18 | 1.14 | 0.26 | 0.926 | F 45% |
| 53 | 5.87 to 6.22 | 1.12 | 0.30 | 0.925 | F 46% |
| 54 | 5.94 to 6.28 | 1.15 | 0.24 | 0.923 | Mn 50% |
| 55 | 5.97 to 6.37 | 1.16 | 0.20 | 0.921 | F 45% |
| 56 | 6.08 to 6.54 | 1.04 | 0.32 | 0.917 | F 46% |
| 57 | 6.38 to 6.62 | 1.05 | 0.22 | 0.915 | F 48% |
| 58 | 6.43 to 6.80 | 0.62 | 0.62 | 0.912 | F 61% |
| 59 | 6.61 to 6.92 | 0.06 | 0.36 | 0.907 | F 82% |
| 60 | 6.61 to 7.04 | 0.17 | 0.26 | 0.904 | F 79% |
| 61 | 6.86 to 7.07 | 0.12 | 0.26 | 0.902 | F 80% |
| 62 | 6.87 to 7.13 | 0.27 | 0.40 | 0.900 | F 73% |
| 63 | 7.04 to 7.48 | 0.11 | 0.08 | 0.896 | F 82% |
| 64 | 7.11 to 7.59 | 0.20 | 0.17 | 0.894 | F 79% |
| 65 | 7.19 to 7.60 | 0.20 | 0.12 | 0.892 | F 76% |
| 66 | 7.21 to 7.63 | 0.27 | 0.18 | 0.890 | F 74% |
| 67 | 7.29 to 7.70 | 0.37 | 0.15 | 0.887 | F 74% |
| 68 | 7.29 to 7.73 | 0.37 | 0.14 | 0.885 | F 71% |
| 69 | 7.53 to 7.97 | 0.41 | 0.20 | 0.882 | F 64% |
| 70 | 7.58 to 8.04 | 0.40 | 0.18 | 0.881 | F 68% |
| 71 | 7.61 to 8.08 | 0.48 | 0.16 | 0.879 | F 65% |
| 72 | 7.64 to 8.13 | 0.54 | 0.24 | 0.877 | F 61% |
| 73 | 7.77 to 8.33 | 0.62 | 0.29 | 0.873 | F 55% |
| 74 | 7.79 to 8.45 | 0.59 | 0.28 | 0.870 | F 55% |
| 75 | 8.10 to 8.52 | 0.27 | 0.42 | 0.865 | F 60% |
| 76 | 8.19 to 8.63 | 0.67 | 0.30 | 0.861 | F 48% |
| 77 | 8.36 to 8.70 | 0.72 | 0.27 | 0.857 | F 48% |
| 78 | 8.43 to 8.88 | 0.52 | 0.28 | 0.854 | F 53% |
| 79 | 8.45 to 9.09 | 0.69 | 0.19 | 0.850 | F 50% |
| 80 | 8.49 to 9.44 | 0.62 | 0.14 | 0.845 | F 51% |
| 81 | 8.67 to 9.54 | 0.68 | 0.14 | 0.842 | F 49% |
| 82 | 8.70 to 9.78 | 0.73 | 0.14 | 0.836 | F 51% |
| 83 | 14.21 to 14.81 | 1.85 | 0.03 | 0.654 | F 99% |
| 84 | 14.22 to 14.83 | 1.86 | 0.02 | 0.652 | F 99% |
| 85 | 14.23 to 14.85 | 1.85 | 0.02 | 0.647 | F 99% |
| 86 | 14.25 to 14.90 | 1.86 | 0.02 | 0.644 | F 98% |
| 87 | 14.27 to 14.96 | 1.84 | 0.03 | 0.641 | F 98% |
| 88 | 14.96 to 16.46 | 1.69 | 0.09 | 0.617 | F 96% |
| 89 | 15.00 to 16.62 | 1.72 | 0.09 | 0.612 | F 97% |
| 90 | 15.02 to 16.69 | 1.72 | 0.09 | 0.609 | F 96% |
| 91 | 16.71 to 17.20 | 1.47 | 0.02 | 0.561 | F 85% |
| 92 | 16.72 to 17.27 | 1.49 | 0.02 | 0.559 | F 85% |
| 93 | 16.80 to 17.28 | 1.50 | 0.02 | 0.556 | F 85% |
| 94 | 16.85 to 17.32 | 1.52 | 0.02 | 0.554 | F 85% |
| 95 | 16.95 to 17.44 | 1.50 | 0.02 | 0.549 | F 84% |
| 96 | 16.95 to 17.46 | 1.50 | 0.02 | 0.549 | F 84% |
| 97 | 17.10 to 17.59 | 1.49 | 0.01 | 0.545 | F 84% |
| 98 | 17.10 to 17.62 | 1.48 | 0.02 | 0.544 | F 84% |
| 99 | 17.62 to 19.09 | 1.26 | 0.05 | 0.503 | F 87% |
| 100 | 17.85 to 19.13 | 1.26 | 0.05 | 0.497 | F 90% |
| 101 | 18.15 to 19.50 | 1.31 | 0.05 | 0.487 | F 89% |
| 102 | 18.19 to 19.51 | 1.28 | 0.04 | 0.480 | F 90% |
| 103 | 19.21 to 19.68 | 1.24 | 0.02 | 0.475 | F 95% |
| 104 | 19.21 to 19.70 | 1.24 | 0.01 | 0.473 | F 95% |
| 105 | 19.35 to 19.87 | 1.27 | 0.01 | 0.467 | F 94% |
| 106 | 19.67 to 19.89 | 1.25 | 0.01 | 0.462 | F 96% |
| 107 | 49.08 to 49.09 | 0.05 | 0.00 | 0.024 | O 100% |
| 108 | 49.09 to 49.11 | 0.05 | 0.00 | 0.024 | O 100% |

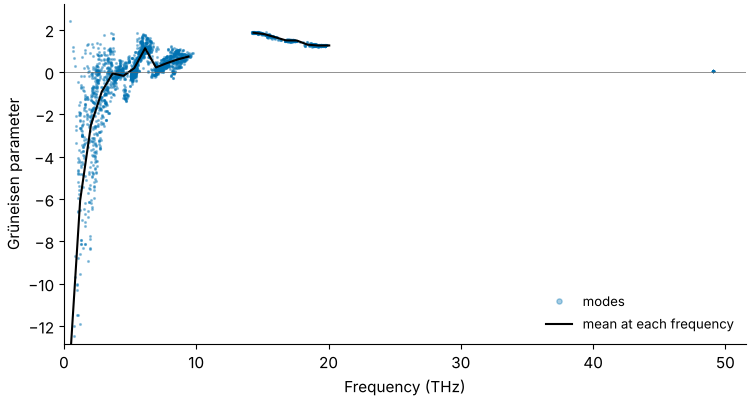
The volume Grüneisen parameters of 2,500 modes of S7 picked at random from the mesh, of which 22 lie outside the plot. A positive one softens as the crystal swells. Modes with a negative one hold 36.1% of the heat capacity at 300 K.

#### Expansion to first order

Warming at a fixed cell builds up a thermal pressure, positive in compression, whose slope with temperature is Σ c·γᵢ/V over the modes, where c is a mode's heat capacity. Letting the cell yield turns that into α = S·Σ c·γ/V. At 300 K, Cv = 2.5053 k per atom and V = 14.925 Å³ per atom, so Cv/V = 2.3176 MPa/K.

| Direction | γ, weighted by heat capacity | Thermal pressure's slope (MPa/K) | α (10⁻⁶/K) |
| --- | --- | --- | --- |
| xx | −0.035 | −0.082 | 1.10 |
| yy | −0.035 | −0.082 | 1.10 |
| zz | −0.783 | −1.814 | −10.95 |
| yz | 0.000 | 0.000 | 0.00 |
| xz | 0.000 | 0.000 | 0.00 |
| xy | 0.000 | 0.000 | 0.00 |

The first three add up to a volume coefficient of −8.8×10⁻⁶/K, and the shears are engineering strains. The tensor's principal values are −11.0, 1.1, 1.1×10⁻⁶/K. Zero-point motion alone swells the static cell by 0.55% in volume. The heat capacity at constant pressure adds T·V·α·C·α, which is 0.0064 k per atom at 300 K.

| T (K) | γ = αBV/Cv | α along a (10⁻⁶/K) | along b | along c | α volume | Volume over the static one (%) | Cp (J/(K mol of atoms)) |
| --- | --- | --- | --- | --- | --- | --- | --- |
| 30 | −3.863 | −2.10 | −2.10 | −9.74 | −13.95 | 0.532 | 2.443 |
| 40 | −2.882 | −2.59 | −2.59 | −11.46 | −16.65 | 0.517 | 3.908 |
| 50 | −2.250 | −2.80 | −2.80 | −12.47 | −18.06 | 0.500 | 5.432 |
| 75 | −1.413 | −2.67 | −2.67 | −13.46 | −18.81 | 0.453 | 9.009 |
| 100 | −1.031 | −2.24 | −2.24 | −13.57 | −18.04 | 0.407 | 11.838 |
| 125 | −0.813 | −1.73 | −1.73 | −13.35 | −16.81 | 0.363 | 13.987 |
| 150 | −0.666 | −1.21 | −1.21 | −12.99 | −15.41 | 0.323 | 15.662 |
| 200 | −0.474 | −0.25 | −0.25 | −12.19 | −12.68 | 0.253 | 18.098 |
| 250 | −0.358 | 0.52 | 0.52 | −11.49 | −10.45 | 0.195 | 19.743 |
| 300 | −0.284 | 1.10 | 1.10 | −10.95 | −8.75 | 0.147 | 20.884 |
| 350 | −0.234 | 1.52 | 1.52 | −10.55 | −7.50 | 0.107 | 21.698 |
| 400 | −0.200 | 1.84 | 1.84 | −10.25 | −6.57 | 0.072 | 22.296 |
| 450 | −0.175 | 2.07 | 2.07 | −10.02 | −5.88 | 0.041 | 22.749 |
| 500 | −0.157 | 2.25 | 2.25 | −9.85 | −5.34 | 0.013 | 23.100 |
| 600 | −0.132 | 2.51 | 2.51 | −9.61 | −4.60 | −0.037 | 23.603 |
| 700 | −0.117 | 2.67 | 2.67 | −9.46 | −4.12 | −0.080 | 23.942 |
| 800 | −0.106 | 2.78 | 2.78 | −9.35 | −3.80 | −0.119 | 24.182 |
| 900 | −0.099 | 2.85 | 2.85 | −9.28 | −3.57 | −0.156 | 24.359 |
| 1000 | −0.094 | 2.91 | 2.91 | −9.23 | −3.40 | −0.191 | 24.495 |

Under 30 K the mesh is too coarse for the few modes that count.

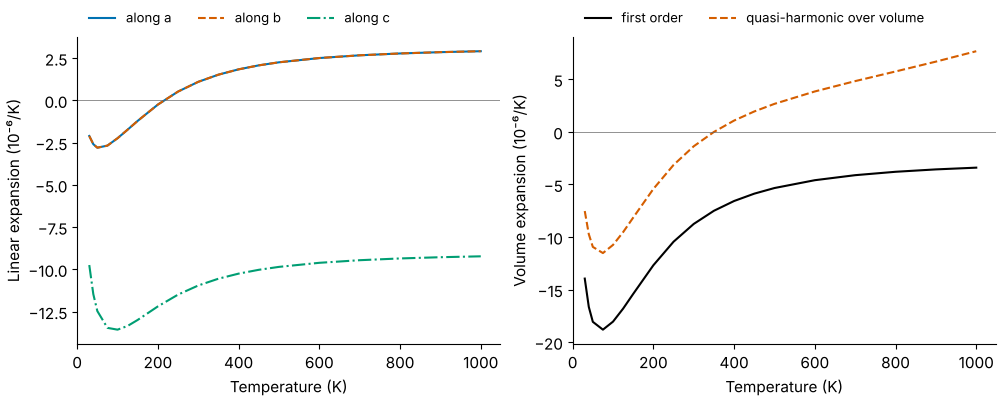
The coefficients of thermal expansion of S7, along the conventional cell's axes to first order (left) and of its volume (right). The quasi-harmonic curve ends where its least free energy leaves the volumes in the fit, or at 1,000 K.

#### The quasi-harmonic approximation over volume

At each of these volumes the cell's shape and the atoms were relaxed in the static potential, and the phonons were calculated again. Energies are in meV per atom, the static one being measured from the static minimum.

| Change (%) | Volume (Å³/atom) | Static energy | Static pressure (GPa) | Lowest mode (THz) | Mean (THz) | Phonons' free energy at 0 K | 300 K | 600 K | 900 K | In the fit |
| --- | --- | --- | --- | --- | --- | --- | --- | --- | --- | --- |
| −3.5 | 14.402 | 3.40 | 1.601 | 0.68i | 8.777 | 54.47 | 12.64 | −96.39 | −242.93 | no |
| −2.0 | 14.626 | 1.45 | 1.592 | 0.88i | 8.726 | 54.15 | 10.97 | −99.82 | −248.19 | no |
| −1.0 | 14.775 | 0.36 | 0.773 | 0.30i | 8.669 | 53.78 | 10.56 | −100.78 | −249.87 | no |
| 0.0 | 14.925 | 0.00 | 0.000 | 0.48 | 8.607 | 53.40 | 10.48 | −100.76 | −249.83 | yes |
| 1.0 | 15.074 | 0.34 | −0.729 | 0.47 | 8.545 | 53.01 | 10.29 | −100.91 | −249.99 | yes |
| 2.0 | 15.223 | 1.35 | −1.416 | 0.45 | 8.482 | 52.62 | 9.97 | −101.34 | −250.56 | yes |
| 3.5 | 15.447 | 4.00 | −2.370 | 0.43 | 8.387 | 52.03 | 9.34 | −102.29 | −251.89 | yes |
| 5.0 | 15.671 | 7.93 | −3.237 | 0.41 | 8.292 | 51.44 | 8.55 | −103.56 | −253.71 | yes |
| 7.0 | 15.969 | 14.94 | −4.267 | 0.36 | 8.166 | 50.66 | 7.32 | −105.66 | −256.74 | yes |
| 9.5 | 16.342 | 26.20 | −5.369 | 0.31 | 8.011 | 49.70 | 5.50 | −108.90 | −261.48 | yes |

Modes that are imaginary or under 0.1 THz are left out of the sums, and take their entropy with them. So the fit uses the longest run of volumes round the static one in which a real lowest mode keeps a third of its frequency, the share that is left out changes by under 0.05%, the cell relaxed, and the results lie on smooth curves.

The static energy is fitted by a third-order Birch–Murnaghan curve, which gives the calculated pressures within 0.01 GPa, and the phonons' free energy by a parabola, which misses it at 300 K by at most 0.045 meV per atom. Their sum F is least at the equilibrium volume. There B = V·∂²F/∂V², α = (∂s/∂V)/B with s the entropy, and Cp = Cv + T·V·B·α².

| T (K) | Volume (Å³/atom) | B (GPa) | α volume (10⁻⁶/K) | The same to first order | Cp (J/(K mol of atoms)) |
| --- | --- | --- | --- | --- | --- |
| 0 | 15.0104 | 73.6 | 0.0 | 0.0 | 0.000 |
| 50 | 15.0061 | 73.2 | −10.9 | −18.1 | 5.405 |
| 75 | 15.0019 | 72.8 | −11.5 | −18.8 | 8.994 |
| 100 | 14.9976 | 72.3 | −10.7 | −18.0 | 11.827 |
| 125 | 14.9937 | 71.8 | −9.5 | −16.8 | 13.977 |
| 150 | 14.9905 | 71.2 | −8.2 | −15.4 | 15.651 |
| 200 | 14.9856 | 70.0 | −5.4 | −12.7 | 18.083 |
| 250 | 14.9824 | 68.8 | −3.1 | −10.4 | 19.720 |
| 300 | 14.9806 | 67.5 | −1.4 | −8.8 | 20.853 |
| 350 | 14.9799 | 66.3 | 0.0 | −7.5 | 21.659 |
| 400 | 14.9806 | 65.0 | 1.1 | −6.6 | 22.250 |
| 450 | 14.9817 | 63.7 | 1.9 | −5.9 | 22.696 |
| 500 | 14.9835 | 62.3 | 2.7 | −5.3 | 23.041 |
| 600 | 14.9884 | 59.7 | 3.8 | −4.6 | 23.534 |
| 700 | 14.9948 | 57.0 | 4.8 | −4.1 | 23.862 |
| 800 | 15.0026 | 54.3 | 5.7 | −3.8 | 24.093 |
| 900 | 15.0122 | 51.5 | 6.7 | −3.6 | 24.263 |
| 1000 | 15.0228 | 48.8 | 7.7 | −3.4 | 24.392 |

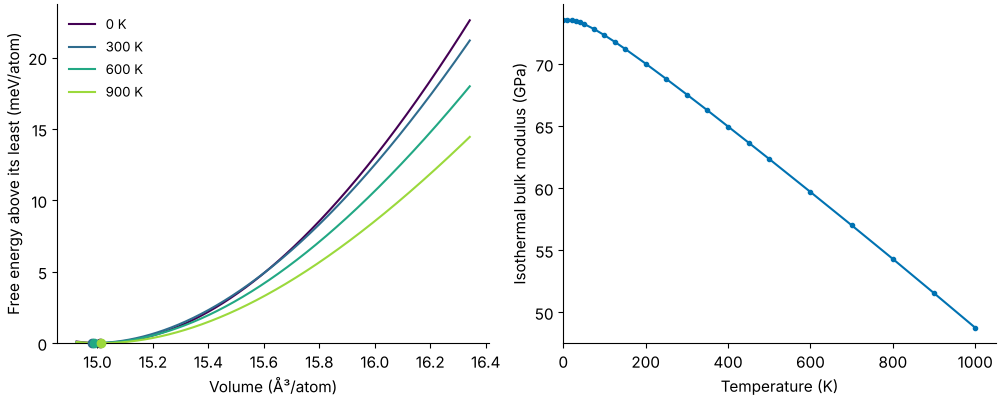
The fitted quasi-harmonic free energy of S7 against volume, each curve measured from its own lowest value, with a dot on each minimum that lies inside the range (left). The bulk modulus is the curvature at the minimum (right).

#### Error bars

The first-order calculation was repeated with a supercell of 1440 atoms, a mesh of 6×6×6 and strains of ±1.0%. Its lowest mode is 0.61 THz. At 300 K the two runs give the following.

| Run | α along a (10⁻⁶/K) | along b | along c | α volume | γ = αBV/Cv | Static B (GPa) | Cp (J/(K mol of atoms)) | Entropy (J/(K mol of atoms)) |
| --- | --- | --- | --- | --- | --- | --- | --- | --- |
| Main | 1.10 | 1.10 | −10.95 | −8.75 | −0.28 | 75.08 | 20.88 | 27.29 |
| Repeated | 0.84 | 0.84 | −10.52 | −8.83 | −0.29 | 75.11 | 20.88 | 27.29 |

The fit over volume was repeated without an outer volume.

| Fit | B (GPa) | α volume (10⁻⁶/K) |
| --- | --- | --- |
| All volumes | 67.54 | −1.37 |
| Without the largest | 66.48 | −2.81 |

The potential was tested against r²SCAN+rVV10 (with moments over 0.3 μB pointing up on 2 O and 2 Mn and down on 2 O and 2 Mn, and U = 1.70 eV on Mn, from the calculation of U) in a cell of 36 atoms of S7, at rest and with every atom moved at random by about 0.06 Å along each axis, one way and then the opposite way. The part of the forces that changes sign is harmonic, and the part that keeps its sign is anharmonic.

| Part | DFT's rms force (eV/Å) | The potential's over DFT's, by least squares | Rms miss |
| --- | --- | --- | --- |
| Harmonic | 1.3393 | 0.98 | 5% |
| Anharmonic | 0.3290 | 0.97 | 5% |

Scaling each set of constants to match DFT gives a further row. The expansion goes as the cubic constants over the square of the harmonic ones, γ as their plain ratio, B as the harmonic ones, and the entropy as −1.5R times their logarithm.

| Value | Source | Arithmetic | Change |
| --- | --- | --- | --- |
| Volume expansion, first order (10⁻⁶/K) | supercell, mesh and strain | −8.83 − −8.75 | −0.08 |
| Volume expansion, first order (10⁻⁶/K) | the two theories | −1.37 − −8.75 | 7.38 |
| Volume expansion, first order (10⁻⁶/K) | the potential against DFT | −8.75 × (0.98²/0.97 − 1) | 0.09 |
| Volume expansion, quasi-harmonic over volume (10⁻⁶/K) | the two theories | −8.75 − −1.37 | −7.38 |
| Volume expansion, quasi-harmonic over volume (10⁻⁶/K) | the fit's range | −2.81 − −1.37 | −1.44 |
| Volume expansion, quasi-harmonic over volume (10⁻⁶/K) | the potential against DFT | −1.37 × (0.98²/0.97 − 1) | 0.01 |
| Grüneisen parameter, αBV/Cv | supercell, mesh and strain | −0.29 − −0.28 | −0.01 |
| Grüneisen parameter, αBV/Cv | the two theories | 7.38 × 0.0324, which is BV/Cv in 10⁶ K | 0.24 |
| Grüneisen parameter, αBV/Cv | the potential against DFT | −0.28 × (0.98/0.97 − 1) | 0.00 |
| Cp (J/(K mol of atoms)) | supercell, mesh and strain | 20.88 − 20.88 | 0.00 |
| Cp (J/(K mol of atoms)) | the expansion's bar | 2 × 7.38/13.15 × 0.05, which is Cp − Cv; 13.15 is the sum of the principal expansions without their signs | 0.06 |
| Vibrational entropy (J/(K mol of atoms)) | supercell, mesh and strain | 27.29 − 27.29 | 0.00 |
| Vibrational entropy (J/(K mol of atoms)) | the potential against DFT | 1.5R × ln 0.98 | −0.25 |
| Static bulk modulus (GPa) | supercell, mesh and strain | 75.11 − 75.08 | 0.03 |
| Static bulk modulus (GPa) | the potential against DFT | 75.08 × (1/0.98 − 1) | 1.53 |
| Bulk modulus, quasi-harmonic over volume (GPa) | the fit's range | 66.48 − 67.54 | −1.06 |
| Bulk modulus, quasi-harmonic over volume (GPa) | the potential against DFT | 67.54 × (1/0.98 − 1) | 1.38 |

A value's bar is the root of the sum of the squares of its changes, and at least one in the last place that is printed.

### The polymorph's values

| At 300 K | Value | Error bar | The bar covers |
| --- | --- | --- | --- |
| Volume expansion, first order (10⁻⁶/K) | −8.8 | ±7.4 | supercell, mesh and strain; the two theories; the potential against DFT |
| Volume expansion, quasi-harmonic over volume (10⁻⁶/K) | −1.4 | ±7.5 | the two theories; the fit's range; the potential against DFT |
| Grüneisen parameter, αBV/Cv | −0.28 | ±0.24 | supercell, mesh and strain; the two theories; the potential against DFT |
| Cp (J/(K mol of atoms)) | 20.88 | ±0.06 | supercell, mesh and strain; the expansion's bar |
| Vibrational entropy (J/(K mol of atoms)) | 27.29 | ±0.25 | supercell, mesh and strain; the potential against DFT |
| Static bulk modulus (GPa) | 75.1 | ±1.5 | supercell, mesh and strain; the potential against DFT |
| Bulk modulus, quasi-harmonic over volume (GPa) | 67.5 | ±1.7 | the fit's range; the potential against DFT |
| Cp (J/(g K)) | 0.619 | ±0.002 | supercell, mesh and strain; the expansion's bar |
| Debye temperature of the hot limit, from the mean square frequency (K) | 718 | not calculated | nothing |

The linear expansion of S7 at 300 K, to first order and in 10⁻⁶/K, is:

| Run | Along a | Along b | Along c | Least principal value | Middle | Greatest |
| --- | --- | --- | --- | --- | --- | --- |
| Main | 1.1 | 1.1 | −11.0 | −11.0 | 1.1 | 1.1 |
| Repeated with other settings | 0.8 | 0.8 | −10.5 | −10.5 | 0.8 | 0.8 |

As a test, six supercells were drawn from the harmonic phonons' own distribution of displacements, with zero-point motion. This is the rms force that the harmonic constants miss in them, as a share of the whole, at the first of 100, 300 and 600 K where it passes 40%. The test's supercell is smaller than the phonons', and has harmonic constants of its own. A large share need not shift an element's mean frequency much.

| T (K) | All atoms of S7 | O | F | Mn | Sn |
| --- | --- | --- | --- | --- | --- |
| 100 | 79% | 92% | 19% | 26% | 21% |

No bar covers anharmonicity beyond the quasi-harmonic level or the functional's error. The test against DFT enters only as overall ratios of the forces in a fixed cell, and strains nothing, so the potential's error can be far over these bars, most of all in the bulk modulus. Even at 100 K the two routes give −18.0 and −10.7 × 10⁻⁶/K for S7, so their difference may be partly numerical. The potential has no spins, so magnetic order, its heat capacity and its coupling to the lattice are left out. In S7 79% of the rms force at 100 K isn't harmonic, so its values at that temperature and above are rough. No separate long-range electric term is added to the phonons, so the splitting of longitudinal from transverse optical modes is missing at Γ and rough near it. Values above room temperature assume that the phase survives.

The route over volume fits a parabola to the phonons' free energy and entropy. On the same volumes, other polynomials give:

| T (K) | Fit | Volume expansion (10⁻⁶/K) | Bulk modulus (GPa) |
| --- | --- | --- | --- |
| 300 | Parabola, as above | −1.4 | 67.5 |
| 300 | Cubic | −4.9 | 64.0 |
| 300 | Quartic | −7.5 | 59.8 |

So these quasi-harmonic values hang on the fit's order, which no bar covers. The higher orders also follow the noise more, so they don't replace the parabola's.

## Thermal conductivity of the lattice of polymorph S7

The phonons here are calculated in the learned interatomic potential that was used for the structure search.

Phonons carry heat in two ways. Each mode travels as a particle until it is scattered, which gives κ = Σ c·v·v·τ/V from its heat capacity c, group velocity v and lifetime τ. Where branches lie closer together than their widths, heat also passes between them like a wave. That second part, the coherence, comes from the terms of the Green–Kubo formula that join two different branches at one wave vector, each weighted by a Lorentzian of their difference in frequency with the sum of their widths. It is negligible in simple crystals, but its share grows with temperature, and it can dominate in large or soft cells. Both need the modes' widths, and so the cubic part of the energy.

### Polymorph S7

The structure (36 atoms in the primitive cell) is at rest in the potential, and its harmonic constants come from a supercell of 2952 atoms.

#### How anharmonic it is

Six supercells were drawn at each temperature from the harmonic phonons' own distribution of displacements, with zero-point motion and without modes under 0.3 THz. The measure is the rms of the force that the harmonic constants miss, over the rms of the whole force. The test's supercell is smaller than the phonons', and has harmonic constants of its own. Perturbation theory is taken here to be rough where that passes 0.4.

| T (K) | All atoms | O | F | Mn | Sn |
| --- | --- | --- | --- | --- | --- |
| 100 | 0.788 | 0.919 | 0.193 | 0.263 | 0.206 |
| 300 | 0.934 | 1.029 | 0.403 | 0.511 | 0.439 |
| 600 | 0.918 | 1.048 | 0.589 | 0.796 | 0.497 |

#### Third-order force constants

Each atom of the primitive cell was moved by ±0.03 Å along each axis, together with each atom within 5.36 Å of it, in a supercell of 144 atoms. That took 58,464 supercells. From the force F on a third atom, Φ = −[F(+,+) − F(+,−) − F(−,+) + F(−,−)]/(4h²), where h is the step. The constants were kept for the 36,192 ordered sets of three atoms, the first in the primitive cell, that all lie within that range of one another. They should not depend on the order of the three, and averaging over the orders changed them by 0.20%. They should also sum to zero over any one atom, since moving the whole crystal costs nothing. The cut-off breaks that rule slightly, and restoring it changed them by 0.28%.

#### Widths

A mode decays into two others, or merges with one, at a rate given by the golden rule, and its width is that rate over 2π. The sum runs over a mesh of 125 wave vectors, of which 18 are distinct, with tetrahedra for the conservation of energy. Natural isotopes add a width that doesn't depend on temperature. Widths here are full widths in THz, and a lifetime is τ = 1/(2π × width). These are the optical modes at Γ. The rule fails for a mode that is wider than its frequency, and overstates the isotopes' width in a flat branch. Modes within 0.005 THz, as those are that symmetry makes equal, share their mean width. No separate long-range electric term is added to the phonons, so the splitting of longitudinal from transverse optical modes is missing at Γ and rough near it.

| Mode | THz | Width at 100 K | 300 K | 600 K | From isotopes | Lifetime at 300 K (ps) |
| --- | --- | --- | --- | --- | --- | --- |
| 4 | 0.95 | 0.3055 | overdamped | overdamped | 0.0000 | overdamped |
| 5 | 0.96 | 0.3464 | overdamped | overdamped | 0.0000 | overdamped |
| 6 | 1.15 | 0.0646 | 0.2268 | 0.4617 | 0.0000 | 0.702 |
| 7 | 1.34 | 0.3278 | 1.0415 | overdamped | 0.0000 | 0.153 |
| 8 | 1.34 | 0.3278 | 1.0415 | overdamped | 0.0000 | 0.153 |
| 9 | 1.44 | 0.1387 | 0.4562 | 0.9214 | 0.0000 | 0.349 |
| 10 | 1.44 | 0.1387 | 0.4562 | 0.9214 | 0.0000 | 0.349 |
| 11 | 1.53 | 0.0233 | 0.0773 | 0.1567 | 0.0000 | 2.06 |
| 12 | 1.72 | 0.9024 | overdamped | overdamped | 0.0000 | overdamped |
| 13 | 1.78 | 1.6777 | overdamped | overdamped | 0.0001 | overdamped |
| 14 | 2.08 | 0.2033 | 0.6772 | 1.3710 | 0.0001 | 0.235 |
| 15 | 2.09 | 0.2611 | 0.8537 | 1.7245 | 0.0001 | 0.186 |
| 16 | 2.15 | 0.3139 | 1.0028 | 2.0197 | 0.0001 | 0.159 |
| 17 | 2.15 | 0.3139 | 1.0028 | 2.0197 | 0.0001 | 0.159 |
| 18 | 2.28 | 0.0898 | 0.2996 | 0.6088 | 0.0001 | 0.531 |
| 19 | 2.60 | 0.1079 | 0.3647 | 0.7405 | 0.0000 | 0.436 |
| 20 | 2.63 | 0.0337 | 0.1083 | 0.2196 | 0.0002 | 1.47 |
| 21 | 2.65 | 0.2791 | 0.8367 | 1.6754 | 0.0001 | 0.190 |
| 22 | 2.75 | 0.0986 | 0.3183 | 0.6436 | 0.0001 | 0.500 |
| 23 | 3.26 | 0.3828 | 1.1537 | 2.3107 | 0.0000 | 0.138 |
| 24 | 3.40 | 0.2562 | 0.7993 | 1.6067 | 0.0000 | 0.199 |
| 25 | 3.47 | 0.0940 | 0.3197 | 0.6489 | 0.0000 | 0.498 |
| 26 | 3.85 | 0.2970 | 0.9118 | 1.8300 | 0.0002 | 0.175 |
| 27 | 3.85 | 0.2970 | 0.9118 | 1.8300 | 0.0002 | 0.175 |
| 28 | 4.02 | 0.2484 | 0.7651 | 1.5368 | 0.0001 | 0.208 |
| 29 | 4.02 | 0.2484 | 0.7651 | 1.5368 | 0.0001 | 0.208 |
| 30 | 4.19 | 0.2476 | 0.7895 | 1.5915 | 0.0002 | 0.202 |
| 31 | 4.19 | 0.2476 | 0.7895 | 1.5915 | 0.0002 | 0.202 |
| 32 | 4.48 | 0.1086 | 0.3641 | 0.7379 | 0.0000 | 0.437 |
| 33 | 4.52 | 0.2606 | 0.8048 | 1.6164 | 0.0001 | 0.198 |
| 34 | 4.56 | 0.0914 | 0.2928 | 0.5912 | 0.0000 | 0.543 |
| 35 | 4.56 | 0.0914 | 0.2928 | 0.5912 | 0.0000 | 0.543 |
| 36 | 4.73 | 0.1782 | 0.5449 | 1.0933 | 0.0000 | 0.292 |
| 37 | 4.99 | 0.6711 | 1.9367 | 3.8606 | 0.0000 | 0.0822 |
| 38 | 5.07 | 0.2599 | 0.7736 | 1.5487 | 0.0001 | 0.206 |
| 39 | 5.07 | 0.2599 | 0.7736 | 1.5487 | 0.0001 | 0.206 |
| 40 | 5.14 | 0.0680 | 0.2244 | 0.4566 | 0.0000 | 0.709 |
| 41 | 5.15 | 0.0466 | 0.1567 | 0.3189 | 0.0000 | 1.02 |
| 42 | 5.27 | 0.0852 | 0.2775 | 0.5633 | 0.0000 | 0.573 |
| 43 | 5.27 | 0.0852 | 0.2775 | 0.5633 | 0.0000 | 0.573 |
| 44 | 5.30 | 0.2726 | 0.8011 | 1.6029 | 0.0000 | 0.199 |
| 45 | 5.40 | 0.1166 | 0.3719 | 0.7507 | 0.0001 | 0.428 |
| 46 | 5.40 | 0.1166 | 0.3719 | 0.7507 | 0.0001 | 0.428 |
| 47 | 5.51 | 0.1204 | 0.3752 | 0.7589 | 0.0000 | 0.424 |
| 48 | 5.63 | 0.1789 | 0.5468 | 1.0989 | 0.0000 | 0.291 |
| 49 | 5.65 | 0.0911 | 0.3067 | 0.6286 | 0.0000 | 0.519 |
| 50 | 5.73 | 0.1276 | 0.4119 | 0.8386 | 0.0000 | 0.386 |
| 51 | 5.73 | 0.1276 | 0.4119 | 0.8386 | 0.0000 | 0.386 |
| 52 | 5.77 | 0.1602 | 0.4922 | 0.9909 | 0.0001 | 0.323 |
| 53 | 5.77 | 0.1602 | 0.4922 | 0.9909 | 0.0001 | 0.323 |
| 54 | 5.90 | 0.1290 | 0.4141 | 0.8389 | 0.0000 | 0.384 |
| 55 | 5.94 | 0.0928 | 0.2953 | 0.5993 | 0.0000 | 0.539 |
| 56 | 6.08 | 0.1936 | 0.5805 | 1.1640 | 0.0000 | 0.274 |
| 57 | 6.47 | 0.2814 | 0.8268 | 1.6555 | 0.0002 | 0.192 |
| 58 | 6.47 | 0.2814 | 0.8268 | 1.6555 | 0.0002 | 0.192 |
| 59 | 6.54 | 0.2357 | 0.6857 | 1.3708 | 0.0000 | 0.232 |
| 60 | 6.59 | 0.1847 | 0.5411 | 1.0806 | 0.0000 | 0.294 |
| 61 | 6.85 | 0.1567 | 0.4348 | 0.8642 | 0.0000 | 0.366 |
| 62 | 6.85 | 0.1567 | 0.4348 | 0.8642 | 0.0000 | 0.366 |
| 63 | 7.53 | 0.1202 | 0.3147 | 0.6207 | 0.0000 | 0.506 |
| 64 | 7.62 | 0.1442 | 0.3865 | 0.7645 | 0.0000 | 0.412 |
| 65 | 7.62 | 0.1442 | 0.3865 | 0.7645 | 0.0000 | 0.412 |
| 66 | 7.62 | 0.1442 | 0.3865 | 0.7645 | 0.0000 | 0.412 |
| 67 | 7.66 | 0.3548 | 0.9421 | 1.8607 | 0.0002 | 0.169 |
| 68 | 7.66 | 0.3548 | 0.9421 | 1.8607 | 0.0002 | 0.169 |
| 69 | 7.91 | 0.1885 | 0.4999 | 0.9898 | 0.0007 | 0.318 |
| 70 | 8.09 | 0.1270 | 0.3270 | 0.6445 | 0.0007 | 0.486 |
| 71 | 8.09 | 0.1270 | 0.3270 | 0.6445 | 0.0007 | 0.486 |
| 72 | 8.12 | 0.2065 | 0.5499 | 1.0914 | 0.0011 | 0.289 |
| 73 | 8.12 | 0.2065 | 0.5499 | 1.0914 | 0.0011 | 0.289 |
| 74 | 8.46 | 0.1708 | 0.4575 | 0.9097 | 0.0010 | 0.347 |
| 75 | 8.54 | 0.2681 | 0.7210 | 1.4377 | 0.0036 | 0.220 |
| 76 | 8.54 | 0.2681 | 0.7210 | 1.4377 | 0.0036 | 0.220 |
| 77 | 8.61 | 0.2752 | 0.7298 | 1.4492 | 0.0028 | 0.217 |
| 78 | 8.61 | 0.2752 | 0.7298 | 1.4492 | 0.0028 | 0.217 |
| 79 | 8.92 | 0.2724 | 0.7538 | 1.5073 | 0.0028 | 0.210 |
| 80 | 9.48 | 0.1723 | 0.4522 | 0.8998 | 0.0000 | 0.352 |
| 81 | 9.58 | 0.1221 | 0.3155 | 0.6256 | 0.0000 | 0.505 |
| 82 | 9.81 | 0.1849 | 0.4622 | 0.9115 | 0.0000 | 0.344 |
| 83 | 14.20 | 0.3516 | 0.7876 | 1.5325 | 0.0000 | 0.202 |
| 84 | 14.21 | 0.3379 | 0.7549 | 1.4718 | 0.0000 | 0.211 |
| 85 | 14.22 | 0.3350 | 0.7971 | 1.5758 | 0.0000 | 0.200 |
| 86 | 14.22 | 0.3472 | 0.8013 | 1.5703 | 0.0000 | 0.199 |
| 87 | 14.22 | 0.3472 | 0.8013 | 1.5703 | 0.0000 | 0.199 |
| 88 | 16.62 | 0.1028 | 0.2994 | 0.6023 | 0.0000 | 0.532 |
| 89 | 16.75 | 0.1164 | 0.2961 | 0.5820 | 0.0004 | 0.537 |
| 90 | 16.75 | 0.1164 | 0.2961 | 0.5820 | 0.0004 | 0.537 |
| 91 | 17.22 | 0.1402 | 0.3910 | 0.7812 | 0.0021 | 0.405 |
| 92 | 17.30 | 0.1349 | 0.3548 | 0.7008 | 0.0020 | 0.446 |
| 93 | 17.30 | 0.1349 | 0.3548 | 0.7008 | 0.0020 | 0.446 |
| 94 | 17.32 | 0.1649 | 0.4193 | 0.8216 | 0.0091 | 0.371 |
| 95 | 17.32 | 0.1649 | 0.4193 | 0.8216 | 0.0091 | 0.371 |
| 96 | 17.32 | 0.1649 | 0.4193 | 0.8216 | 0.0091 | 0.371 |
| 97 | 17.38 | 0.1676 | 0.4314 | 0.8476 | 0.0041 | 0.365 |
| 98 | 17.61 | 0.2116 | 0.5392 | 1.0552 | 0.0005 | 0.295 |
| 99 | 17.62 | 0.1774 | 0.4023 | 0.7731 | 0.0000 | 0.396 |
| 100 | 17.66 | 0.1747 | 0.4483 | 0.8786 | 0.0000 | 0.355 |
| 101 | 18.00 | 0.1113 | 0.2765 | 0.5387 | 0.0001 | 0.576 |
| 102 | 18.00 | 0.1113 | 0.2765 | 0.5387 | 0.0001 | 0.576 |
| 103 | 19.19 | 0.1290 | 0.2807 | 0.5310 | 0.0000 | 0.567 |
| 104 | 19.19 | 0.1290 | 0.2807 | 0.5310 | 0.0000 | 0.567 |
| 105 | 19.33 | 0.1566 | 0.3354 | 0.6327 | 0.0001 | 0.474 |
| 106 | 19.73 | 0.2057 | 0.4238 | 0.7932 | 0.0001 | 0.375 |
| 107 | 49.08 | 0.0000 | 0.0000 | 0.0000 | the rule fails | none |
| 108 | 49.12 | 0.0000 | 0.0000 | 0.0000 | the rule fails | none |

Over the whole mesh at 300 K, with the branches numbered by frequency and the means weighted by heat capacity:

| Branch | Mean THz | Heat capacity (kJ/(m³ K)) | Mean speed (km/s) | Mean width (THz) | Particle conductivity (mW/(m K)) |
| --- | --- | --- | --- | --- | --- |
| 1 | 0.80 | 25.5 | 1.068 | overdamped | 7.5 |
| 2 | 1.00 | 25.4 | 1.020 | overdamped | 5.4 |
| 3 | 1.20 | 25.4 | 0.884 | overdamped | 0.8 |
| 4 | 1.32 | 25.6 | 0.709 | overdamped | 1.6 |
| 5 | 1.60 | 25.6 | 1.837 | 0.9105 | 18.0 |
| 6 | 1.73 | 25.5 | 1.691 | 0.6513 | 15.9 |
| 7 | 1.84 | 25.5 | 1.708 | 0.7073 | 12.2 |
| 8 | 1.93 | 25.5 | 1.656 | 0.6125 | 14.8 |
| 9 | 2.03 | 25.5 | 1.485 | 1.6394 | 4.8 |
| 10 | 2.13 | 25.4 | 1.425 | 1.1368 | 6.7 |
| 11 | 2.18 | 25.4 | 1.620 | 1.1549 | 9.5 |
| 12 | 2.28 | 25.4 | 1.034 | overdamped | 2.5 |
| 13 | 2.34 | 25.4 | 0.850 | 1.7928 | 2.2 |
| 14 | 2.40 | 25.4 | 0.897 | 2.3758 | 2.0 |
| 15 | 2.48 | 25.4 | 0.994 | 0.7243 | 4.3 |
| 16 | 2.63 | 25.3 | 0.921 | 1.0522 | 1.9 |
| 17 | 2.71 | 25.3 | 1.045 | 0.8486 | 3.7 |
| 18 | 2.80 | 25.3 | 1.311 | 0.9295 | 5.2 |
| 19 | 2.98 | 25.2 | 1.327 | 0.8742 | 5.8 |
| 20 | 3.07 | 25.2 | 1.309 | 0.8543 | 7.0 |
| 21 | 3.15 | 25.2 | 1.210 | 0.7934 | 4.2 |
| 22 | 3.24 | 25.1 | 1.456 | 0.9353 | 5.1 |
| 23 | 3.36 | 25.1 | 1.335 | 0.8531 | 4.1 |
| 24 | 3.49 | 25.0 | 0.948 | 0.7388 | 2.4 |
| 25 | 3.58 | 25.0 | 1.120 | 0.8673 | 2.6 |
| 26 | 3.72 | 24.9 | 0.912 | 0.7408 | 2.3 |
| 27 | 3.87 | 24.9 | 0.670 | 0.8704 | 0.9 |
| 28 | 3.95 | 24.9 | 0.439 | 0.7955 | 0.4 |
| 29 | 4.03 | 24.8 | 0.460 | 0.9523 | 0.4 |
| 30 | 4.20 | 24.8 | 0.671 | 0.9518 | 1.1 |
| 31 | 4.28 | 24.7 | 0.475 | 1.0295 | 0.7 |
| 32 | 4.42 | 24.7 | 0.493 | 0.9028 | 0.6 |
| 33 | 4.51 | 24.6 | 0.509 | 0.5582 | 0.9 |
| 34 | 4.59 | 24.6 | 0.502 | 0.4982 | 0.9 |
| 35 | 4.72 | 24.5 | 0.626 | 0.5003 | 1.3 |
| 36 | 4.81 | 24.5 | 0.670 | 0.5067 | 1.5 |
| 37 | 5.05 | 24.3 | 0.205 | 0.9947 | 0.1 |
| 38 | 5.09 | 24.3 | 0.202 | 0.6323 | 0.1 |
| 39 | 5.16 | 24.3 | 0.367 | 0.5596 | 0.5 |
| 40 | 5.21 | 24.3 | 0.365 | 0.5456 | 0.5 |
| 41 | 5.25 | 24.2 | 0.552 | 0.4681 | 1.0 |
| 42 | 5.32 | 24.2 | 0.478 | 0.5849 | 0.7 |
| 43 | 5.37 | 24.2 | 0.481 | 0.4842 | 0.8 |
| 44 | 5.42 | 24.1 | 0.429 | 0.4995 | 0.7 |
| 45 | 5.51 | 24.1 | 0.587 | 0.4912 | 1.4 |
| 46 | 5.56 | 24.1 | 0.565 | 0.5193 | 1.1 |
| 47 | 5.65 | 24.0 | 0.637 | 0.4617 | 1.7 |
| 48 | 5.73 | 24.0 | 0.459 | 0.4717 | 0.8 |
| 49 | 5.79 | 23.9 | 0.730 | 0.4467 | 2.5 |
| 50 | 5.85 | 23.9 | 0.620 | 0.4893 | 1.4 |
| 51 | 5.90 | 23.9 | 0.591 | 0.5047 | 1.2 |
| 52 | 6.00 | 23.8 | 0.536 | 0.5127 | 0.9 |
| 53 | 6.06 | 23.8 | 0.444 | 0.5573 | 0.6 |
| 54 | 6.16 | 23.7 | 1.079 | 0.5041 | 4.1 |
| 55 | 6.24 | 23.7 | 0.700 | 0.5847 | 1.9 |
| 56 | 6.40 | 23.6 | 0.664 | 0.6645 | 1.4 |
| 57 | 6.48 | 23.5 | 0.411 | 0.7067 | 0.4 |
| 58 | 6.63 | 23.4 | 0.959 | 0.6261 | 4.2 |
| 59 | 6.79 | 23.3 | 0.802 | 0.5425 | 1.9 |
| 60 | 6.91 | 23.2 | 0.621 | 0.4768 | 1.4 |
| 61 | 6.96 | 23.2 | 0.597 | 0.4822 | 1.0 |
| 62 | 7.06 | 23.1 | 0.514 | 0.4834 | 0.9 |
| 63 | 7.21 | 23.0 | 0.647 | 0.4101 | 1.8 |
| 64 | 7.29 | 23.0 | 0.747 | 0.4348 | 2.0 |
| 65 | 7.37 | 22.9 | 0.777 | 0.4133 | 2.6 |
| 66 | 7.43 | 22.9 | 1.146 | 0.4153 | 5.7 |
| 67 | 7.53 | 22.8 | 0.876 | 0.5078 | 3.1 |
| 68 | 7.58 | 22.8 | 0.669 | 0.5572 | 2.1 |
| 69 | 7.71 | 22.7 | 0.726 | 0.5129 | 1.8 |
| 70 | 7.77 | 22.6 | 0.628 | 0.5499 | 1.3 |
| 71 | 7.83 | 22.6 | 0.773 | 0.5382 | 2.1 |
| 72 | 7.89 | 22.5 | 0.923 | 0.5380 | 2.1 |
| 73 | 8.05 | 22.4 | 1.066 | 0.5256 | 3.4 |
| 74 | 8.15 | 22.3 | 1.229 | 0.5488 | 3.7 |
| 75 | 8.30 | 22.2 | 0.847 | 0.4546 | 2.3 |
| 76 | 8.43 | 22.1 | 0.673 | 0.5362 | 1.3 |
| 77 | 8.57 | 22.0 | 0.713 | 0.5307 | 1.7 |
| 78 | 8.69 | 21.9 | 0.929 | 0.5318 | 2.4 |
| 79 | 8.77 | 21.9 | 1.091 | 0.5076 | 3.7 |
| 80 | 8.96 | 21.7 | 1.208 | 0.5727 | 3.2 |
| 81 | 9.06 | 21.6 | 1.322 | 0.4979 | 4.9 |
| 82 | 9.25 | 21.5 | 1.373 | 0.5387 | 4.1 |
| 83 | 14.42 | 16.8 | 0.787 | 0.6318 | 1.2 |
| 84 | 14.46 | 16.8 | 0.955 | 0.6030 | 1.7 |
| 85 | 14.60 | 16.6 | 1.011 | 0.5246 | 1.8 |
| 86 | 14.68 | 16.5 | 1.011 | 0.4891 | 1.9 |
| 87 | 14.76 | 16.5 | 1.367 | 0.4865 | 3.9 |
| 88 | 15.40 | 15.9 | 1.972 | 0.3259 | 10.9 |
| 89 | 15.53 | 15.7 | 2.174 | 0.2968 | 14.4 |
| 90 | 15.61 | 15.7 | 1.989 | 0.3107 | 11.2 |
| 91 | 16.92 | 14.4 | 0.632 | 0.3566 | 1.0 |
| 92 | 17.00 | 14.4 | 0.765 | 0.3633 | 1.6 |
| 93 | 17.08 | 14.3 | 0.717 | 0.3833 | 1.4 |
| 94 | 17.13 | 14.2 | 0.721 | 0.4219 | 1.1 |
| 95 | 17.26 | 14.1 | 0.504 | 0.4010 | 0.9 |
| 96 | 17.28 | 14.1 | 0.491 | 0.4044 | 0.8 |
| 97 | 17.37 | 14.0 | 0.616 | 0.3849 | 1.0 |
| 98 | 17.39 | 14.0 | 0.598 | 0.3903 | 1.0 |
| 99 | 18.57 | 12.9 | 1.546 | 0.3813 | 5.1 |
| 100 | 18.74 | 12.8 | 1.273 | 0.3280 | 4.4 |
| 101 | 19.00 | 12.5 | 1.568 | 0.3311 | 5.7 |
| 102 | 19.21 | 12.3 | 1.114 | 0.3573 | 3.6 |
| 103 | 19.36 | 12.2 | 0.504 | 0.3257 | 0.6 |
| 104 | 19.42 | 12.2 | 0.497 | 0.3583 | 0.5 |
| 105 | 19.60 | 12.0 | 0.657 | 0.4323 | 0.8 |
| 106 | 19.75 | 11.9 | 0.214 | 0.5276 | 0.1 |
| 107 | 49.09 | 0.6 | 0.017 | the rule fails | 0.0 |
| 108 | 49.09 | 0.6 | 0.029 | the rule fails | 0.0 |

The heat capacity comes to 2.32 MJ/(m³ K), and the last column to 0.326 W/(m K). The mean mode moves at 0.88 km/s. Weighted by the particle conductivity, the median speed is 1.85 km/s, the median lifetime 0.41 ps and the median mean free path 0.74 nm.

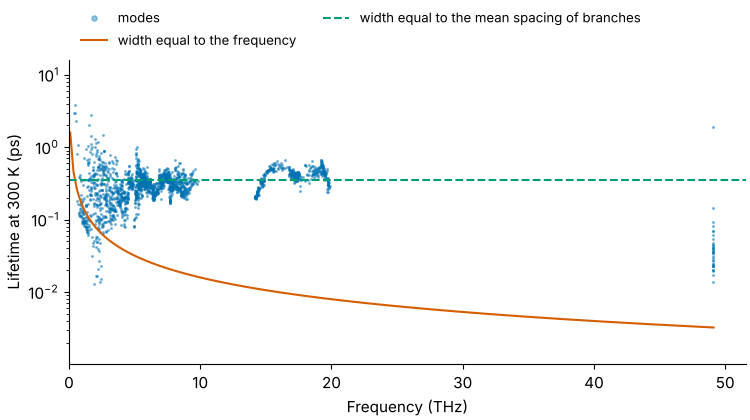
The lifetimes at 300 K of 1,941 modes of S7, picked at random from the mesh's distinct wave vectors. Modes below the dashed line overlap their neighbours, as do some above it where branches crowd. Below the solid line a mode would hardly oscillate, and 86 of those drawn lie there. The short lifetimes in flat branches from 49.1 THz up are probably artefacts of the rule for isotopes, which fails there.

#### The conductivity

Conductivities are in W/(m K). x, y and z are the Cartesian axes in which the conventional cell's unit vectors are a = (0.707, −0.707, 0.000), b = (0.707, 0.707, 0.000), c = (0.000, 0.000, 1.000).

| T (K) | xx | yy | zz | yz | xz | xy | Mean as particles | Mean between branches | Mean in total | Width ÷ frequency, capped at 100%, mean by heat capacity |
| --- | --- | --- | --- | --- | --- | --- | --- | --- | --- | --- |
| 50 | 0.992 | 0.992 | 1.108 | 0.000 | 0.000 | 0.000 | 0.834 | 0.197 | 1.031 | 7.7% |
| 100 | 0.932 | 0.932 | 1.040 | 0.000 | 0.000 | 0.000 | 0.589 | 0.379 | 0.968 | 10.5% |
| 150 | 0.918 | 0.918 | 1.044 | 0.000 | 0.000 | 0.000 | 0.482 | 0.478 | 0.960 | 13.2% |
| 200 | 0.910 | 0.910 | 1.041 | 0.000 | 0.000 | 0.000 | 0.416 | 0.537 | 0.954 | 15.6% |
| 300 | 0.885 | 0.885 | 1.018 | 0.000 | 0.000 | 0.000 | 0.326 | 0.604 | 0.930 | 18.9% |
| 400 | 0.859 | 0.859 | 0.993 | 0.000 | 0.000 | 0.000 | 0.264 | 0.640 | 0.903 | 22.2% |
| 500 | 0.835 | 0.835 | 0.973 | 0.000 | 0.000 | 0.000 | 0.220 | 0.662 | 0.881 | 25.2% |
| 600 | 0.815 | 0.815 | 0.957 | 0.000 | 0.000 | 0.000 | 0.187 | 0.675 | 0.863 | 28.2% |
| 750 | 0.790 | 0.790 | 0.938 | 0.000 | 0.000 | 0.000 | 0.153 | 0.687 | 0.839 | 32.5% |
| 900 | 0.768 | 0.768 | 0.924 | 0.000 | 0.000 | 0.000 | 0.129 | 0.691 | 0.820 | 36.5% |

At 300 K the principal values are 0.885, 0.885 and 1.02, and the terms between branches give 65% of the mean. From 300 to 600 K the mean goes as T to the power −0.11, where particles with a classical heat capacity would give −1. The value at 50 K hangs on few modes, and is the least sure.

With the heat capacity C, the mean conductivity gives the diffusivity κ/C, which sets how fast a change of temperature spreads, and the effusivity √(κC), which sets how much heat a surface takes up.

| T (K) | κ (W/(m K)) | C (MJ/(m³ K)) | Diffusivity (mm²/s) | Effusivity (W √s/(m² K)) |
| --- | --- | --- | --- | --- |
| 100 | 0.968 | 1.31 | 0.737 | 1130 |
| 300 | 0.930 | 2.32 | 0.401 | 1470 |
| 600 | 0.863 | 2.62 | 0.330 | 1500 |

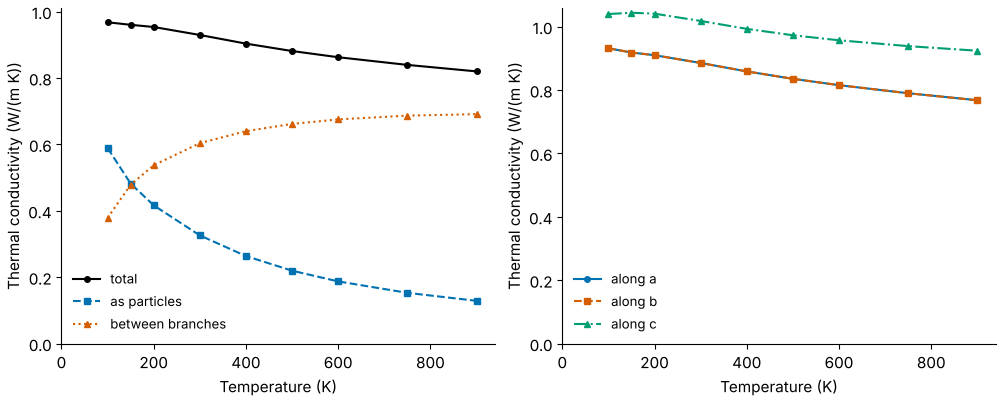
The lattice's thermal conductivity of S7, from the first run (on a mesh, with Lorentzian lines), as the mean over directions with its two parts (left), and in total along the conventional cell's axes (right).

#### Which phonons carry it

| Frequency (THz) | Particle conductivity at 300 K (mW/(m K)) |
| --- | --- |
| 0.00 to 2.46 | 107.0 |
| 2.46 to 4.91 | 53.9 |
| 4.91 to 7.37 | 40.2 |
| 7.37 to 9.82 | 48.3 |
| 9.82 to 12.28 | 0.0 |
| 12.28 to 14.74 | 6.2 |
| 14.74 to 17.19 | 47.2 |
| 17.19 to 19.65 | 22.8 |
| 19.65 to 22.10 | 0.3 |
| 22.10 to 24.56 | 0.0 |
| 24.56 to 27.02 | 0.0 |
| 27.02 to 29.47 | 0.0 |
| 29.47 to 31.93 | 0.0 |
| 31.93 to 34.38 | 0.0 |
| 34.38 to 36.84 | 0.0 |
| 36.84 to 39.30 | 0.0 |
| 39.30 to 41.75 | 0.0 |
| 41.75 to 44.21 | 0.0 |
| 44.21 to 46.67 | 0.0 |
| 46.67 to 49.12 | 0.0 |

| Mean free path up to (nm) | Share of the particle conductivity |
| --- | --- |
| 0.060 | 0.3% |
| 0.12 | 2.1% |
| 0.24 | 10.6% |
| 0.48 | 34.0% |
| 0.96 | 61.5% |
| 1.9 | 87.3% |
| 3.9 | 95.7% |

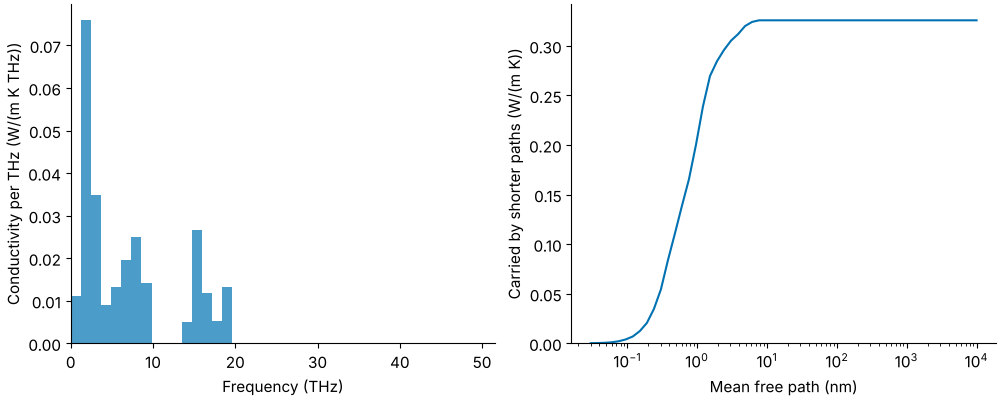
Which phonons of S7 carry the particle part of the conductivity at 300 K, by frequency (left) and accumulated over mean free path (right). Half of it comes from under 5.3 THz, and half from paths shorter than 0.74 nm.

Walls a distance L apart add a rate of about v/L to each mode. This is the mean conductivity with them, taking the terms between branches as unchanged, beside that of an isotopically pure crystal.

| T (K) | Large crystal | L = 10 nm | L = 30 nm | L = 100 nm | L = 1,000 nm | No isotopes |
| --- | --- | --- | --- | --- | --- | --- |
| 100 | 0.968 | 0.821 | 0.902 | 0.945 | 0.965 | unbounded in this theory |
| 300 | 0.930 | 0.900 | 0.919 | 0.926 | 0.929 | unbounded in this theory |
| 600 | 0.863 | 0.854 | 0.859 | 0.862 | 0.862 | unbounded in this theory |

#### Convergence

At 300 K, as means over directions in W/(m K):

| Run | Wave vectors | Range of the constants (Å) | As particles | Between branches | Total |
| --- | --- | --- | --- | --- | --- |
| Main | 125 | 5.36 | 0.326 | 0.604 | 0.930 |
| Coarser mesh | 64 | 5.36 | 0.259 | 0.643 | 0.902 |
| Coarser mesh and shorter range | 64 | 4.38 | 0.257 | 0.642 | 0.899 |

The bar below also uses the test against r²SCAN+rVV10 that was made for the thermal expansion, in which the potential's harmonic forces were 0.98 times DFT's, and its anharmonic ones 0.97 times.

The runs' differences give an error bar on the mean at 300 K. Where the finer mesh gives more, what a mesh misses is taken to go as its spacing. The particle part goes as the harmonic constants to the power 3.5, over the square of the cubic ones, and the coherence roughly as the root of the harmonic ones. Scaling each set to match DFT's forces gives the last two rows.

| Source | Arithmetic | Change (W/(m K)) |
| --- | --- | --- |
| Mesh, carried on to an endless one | (0.930 − 0.902)/(∛(125/64) − 1) | 0.112 |
| Range of the constants | 0.899 − 0.902 | −0.003 |
| The potential against DFT, in the particle part | 0.326 × (0.97²/0.98^3.5 − 1) | 0.003 |
| The potential against DFT, in the coherence | 0.604 × (1/√0.98 − 1) | 0.006 |

The root of the sum of their squares is 0.112 W/(m K).

A finite mesh misses the longest sound waves, and relaxation times treat collisions that keep the crystal momentum as if they resisted the flow. Both tend to make the value too low, and leaving out four-phonon scattering and defects makes it too high.

### The polymorph's values

At 300 K the mean is 0.93 ± 0.11 W/(m K). That bar is the mean's alone, and covers the mesh and the range of the third-order constants, and the potential's difference from DFT. It doesn't cover the harmonic supercell's size, four-phonon scattering, the shift of frequencies with temperature or defects, which may matter more.

At 300 K S7 conducts 0.885, 0.885 and 1.02 W/(m K) along its conventional axes a, b and c. Half of its particle part comes from mean free paths under 0.74 nm, and grains of 30 nm would bring the mean down to 0.919 W/(m K).

The value of S7 at 300 K is finite only because the isotopes' width, which is overstated in its flat branches, stops modes that have almost no three-phonon decay. In a real crystal four-phonon scattering would limit them too. In S7 the modes' widths at 300 K average 19% of their frequencies, counting none as over 100%, and modes wider than their frequency hold 5.4% of the heat capacity. The theory takes the widths to be small, so the value is far rougher than its bar. The potential has no spins, so magnetic order, its heat capacity and its coupling to the lattice are left out. In S7 79% of the rms force at 100 K isn't harmonic, so its values at that temperature and above are rough. No separate long-range electric term is added to the phonons, so the splitting of longitudinal from transverse optical modes is missing at Γ and rough near it. The values are for a perfect crystal, and assume that the phase survives at each temperature.

## Inelastic neutron scattering of polymorph S7

The phonons here are calculated in the learned interatomic potential that was used for the structure search.

A neutron that creates a phonon loses that phonon's energy, so the scattering at each momentum transfer Q maps the spectrum. For one mode of angular frequency ω and eigenvector e, the strength is |Σ b·exp(−Q·U·Q/2)·(Q·e)/√m|²·(n + 1)·ħ/(2ω). Σ runs over the primitive cell's N atoms, b is the natural element's coherent scattering length in pymatgen's table, U the atom's mean square displacement, m its mass and n the mode's occupation. The dynamical matrix is taken at Q with the atoms' positions in its phases, so e already holds the phase factor through which the atoms interfere. S(Q, E) is the sum of the strengths in an energy bin, averaged over the directions of Q, and divided by N and by the bin's width. Modes under 0.1 THz are left out.

### Polymorph S7

The phonons are the learned potential's, from a supercell of 2952 atoms. In each of 40 shells of Q, 0.25 1/Å thick, 100 vectors were drawn at random. The table gives S(Q, E) in thousandths of fm² per meV and atom, averaged over ranges of Q in 1/Å. Empty rows are skipped. Below the optical modes the scattering comes from few of the vectors, and is the least sure. Warming fills the low modes, but its thermal factor also weakens every one-phonon line, so the warm spectrum can lie under the cold one at high energies.

| Energy (meV) | 20 K, Q 0 to 2 | 20 K, Q 2 to 4 | 20 K, Q 4 to 6 | 20 K, Q 6 to 8 | 20 K, Q 8 to 10 | 300 K, Q 2 to 10 |
| --- | --- | --- | --- | --- | --- | --- |
| 0.0 to 2.6 | 0.5 | 7.7 | 9.2 | 9.9 | 14.4 | 43.1 |
| 2.6 to 5.2 | 2.6 | 86.6 | 241.6 | 300.9 | 414.5 | 462.0 |
| 5.2 to 7.8 | 2.2 | 60.8 | 152.1 | 220.6 | 296.4 | 266.6 |
| 7.8 to 10.4 | 3.4 | 64.7 | 173.1 | 270.3 | 343.0 | 264.3 |
| 10.4 to 13.0 | 3.5 | 48.6 | 118.0 | 209.3 | 259.9 | 155.5 |
| 13.0 to 15.6 | 3.4 | 37.1 | 88.7 | 160.8 | 188.6 | 98.9 |
| 15.6 to 18.3 | 3.3 | 35.2 | 86.2 | 143.0 | 173.3 | 70.9 |
| 18.3 to 20.9 | 2.8 | 26.3 | 63.9 | 117.7 | 141.2 | 50.2 |
| 20.9 to 23.5 | 6.7 | 42.3 | 106.5 | 184.6 | 240.5 | 85.9 |
| 23.5 to 26.1 | 4.4 | 19.9 | 53.0 | 91.8 | 124.1 | 44.2 |
| 26.1 to 28.7 | 3.4 | 14.0 | 35.0 | 64.3 | 87.7 | 26.6 |
| 28.7 to 31.3 | 5.7 | 22.0 | 52.2 | 89.9 | 122.9 | 36.2 |
| 31.3 to 33.9 | 5.0 | 17.1 | 43.0 | 74.1 | 101.7 | 28.9 |
| 33.9 to 36.5 | 2.1 | 10.5 | 24.7 | 44.2 | 64.6 | 19.5 |
| 36.5 to 39.1 | 0.8 | 4.8 | 9.7 | 20.5 | 26.5 | 8.5 |
| 39.1 to 41.7 | 0.1 | 0.5 | 0.9 | 2.1 | 2.6 | 0.8 |
| 57.4 to 60.0 | 0.1 | 3.1 | 9.3 | 14.2 | 20.7 | 6.7 |
| 60.0 to 62.6 | 0.3 | 6.3 | 17.3 | 28.4 | 40.2 | 12.9 |
| 62.6 to 65.2 | 0.3 | 3.3 | 8.0 | 13.0 | 20.2 | 6.2 |
| 65.2 to 67.8 | 0.2 | 1.0 | 2.8 | 4.3 | 6.2 | 2.0 |
| 67.8 to 70.4 | 0.5 | 3.1 | 7.7 | 13.0 | 19.5 | 6.0 |
| 70.4 to 73.0 | 1.6 | 7.5 | 22.1 | 34.7 | 57.2 | 16.8 |
| 73.0 to 75.6 | 0.1 | 0.3 | 0.8 | 1.6 | 2.6 | 0.7 |
| 75.6 to 78.2 | 0.5 | 2.3 | 5.8 | 10.3 | 17.0 | 4.7 |
| 78.2 to 80.8 | 1.5 | 5.7 | 12.7 | 24.9 | 36.4 | 10.6 |
| 80.8 to 83.4 | 0.9 | 2.3 | 6.3 | 9.8 | 15.0 | 4.5 |
| 200.8 to 203.4 | 0.1 | 2.2 | 2.8 | 4.3 | 8.5 | 1.2 |

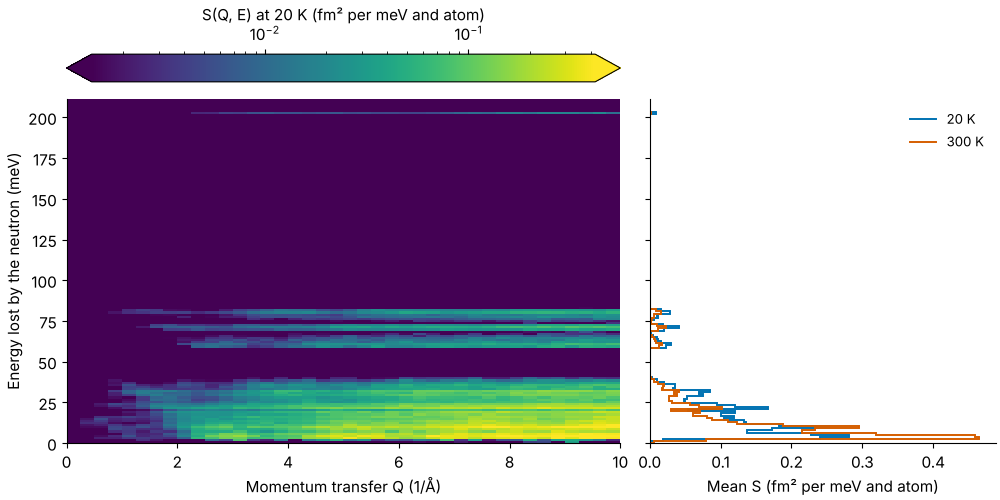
The coherent one-phonon scattering by a powder of S7 at 20 K (left, on a logarithmic scale), and its mean over Q from 2 to 10 1/Å at two temperatures (right). The speckle comes from sampling 100 vectors in each shell of Q.

These are the peaks of the mean spectrum at 20 K. A peak is a bin, 1.30 meV wide, that stands over three combined standard errors above the dip between it and any higher one. The search starts after the first bin that lies wholly above 0.1 THz, and at most the ten highest are listed.

| Energy (meV) | THz | S (fm² per meV and atom) | Standard error of S over ten batches of directions |
| --- | --- | --- | --- |
| 4.6 | 1.10 | 0.2817 | ±0.0079 |
| 9.8 | 2.36 | 0.2532 | ±0.0030 |
| 16.3 | 3.94 | 0.1182 | ±0.0017 |
| 18.9 | 4.57 | 0.1208 | ±0.0022 |
| 21.5 | 5.20 | 0.1666 | ±0.0031 |
| 31.9 | 7.72 | 0.0848 | ±0.0013 |
| 60.6 | 14.66 | 0.0305 | ±0.0009 |
| 71.1 | 17.18 | 0.0416 | ±0.0006 |
| 80.2 | 19.39 | 0.0290 | ±0.0006 |
| 202.7 | 49.02 | 0.0089 | ±0.0002 |

### Limits

As a test, six supercells were drawn from the harmonic phonons' own distribution of displacements, with zero-point motion. This is the rms force that the harmonic constants miss in them, as a share of the whole, at the first of 100, 300 and 600 K where it passes 40%. The test's supercell is smaller than the phonons', and has harmonic constants of its own. A large share need not shift an element's mean frequency much.

| T (K) | All atoms of S7 | O | F | Mn | Sn |
| --- | --- | --- | --- | --- | --- |
| 100 | 79% | 92% | 19% | 26% | 21% |

The bars cover the sampling alone. Incoherent scattering, absorption, scattering by several phonons and the modes' widths are left out, as is which Q and E an instrument can reach. In S7 79% of the rms force at 100 K isn't harmonic, so its values at that temperature and above are rough. No separate long-range electric term is added to the phonons, so the splitting of longitudinal from transverse optical modes is missing at Γ and rough near it. The potential has no spins, and magnetic scattering is left out.

## Powder patterns and thermal motion of polymorph S7

DFT here is VASP in r²SCAN+rVV10.

The phonons here are calculated in the learned interatomic potential that was used for the structure search.

A powder pattern is how a laboratory would recognise the phase. The lines' places follow from the cell by Bragg's law, λ = 2d sin θ, and their strengths from the structure factor F = Σ f·exp(−2π² g·U·g)·exp(2πi g·r), summed over the atoms. Here g is the reciprocal vector of length 1/d, r an atom's place, U its tensor of mean square displacements, and f its scattering strength. For X-rays f starts at the atomic number and falls with sin θ/λ, and for neutrons it's a fixed length, which doesn't grow with the atomic number. Both come from standard tables for neutral, natural atoms. The wavelength is set to λ = 1.5406 Å (copper Kα₁) throughout.

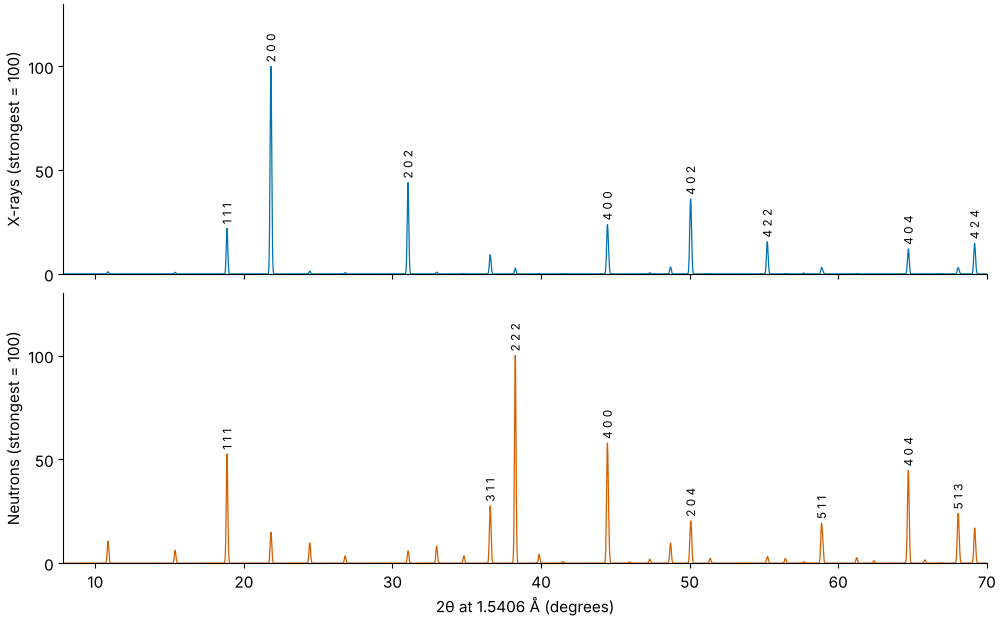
The calculated powder pattern of S7, for X-rays (top) and neutrons (bottom). Lines are given a full width of 0.12°, and some strong peaks are labelled, in the conventional cell of S7, by the reflection that adds the most at their top.

### Polymorph S7

DFT's static cell, in P4_2/mcm, has a = 8.131, b = 8.131 and c = 8.148 Å, with α = 90.0°, β = 90.0° and γ = 90.0°. The thermal strain comes from the learned potential's phonons in twelve strained cells. To first order it is the elastic compliance times Σ E·γ/V, where E is a mode's energy with its zero-point part, γ its Grüneisen tensor and V the volume. At 300 K that gives 0.17%, 0.17% and −0.20% along a, b and c. The cell then has a = 8.145, b = 8.145 and c = 8.132 Å, with α = 90.0°, β = 90.0° and γ = 90.0°, which is 0.1% larger in volume. The fractional coordinates are left as DFT's.

#### Thermal motion

An atom of mass m has U = Σ E·e·e*/(m·ω²), averaged over the mesh's wave vectors and summed over the branches, where E is a mode's energy with its zero-point part and e the atom's part of its eigenvector. These come from the learned potential's harmonic phonons, on a mesh of 8×8×8. A finite mesh misses a little of the longest waves' motion. At 300 K the distinct sites have the following, in Å², with B = 8π²U for the mean.

| Element and Wyckoff letter | x | y | z | Least U | Middle | Greatest | Mean U | B |
| --- | --- | --- | --- | --- | --- | --- | --- | --- |
| O h | 0.5000 | 0.5003 | 0.8240 | 0.0166 | 0.0531 | 0.1354 | 0.0683 | 5.40 |
| F n | 0.2275 | 0.5125 | 0.5008 | 0.0070 | 0.0352 | 0.0394 | 0.0272 | 2.15 |
| F o | 0.2503 | 0.2506 | 0.2429 | 0.0073 | 0.0270 | 0.0390 | 0.0245 | 1.93 |
| F n | 0.2412 | 0.9979 | 0.4996 | 0.0068 | 0.0331 | 0.0409 | 0.0270 | 2.13 |
| Mn j | 0.2533 | 0.2536 | 0.5004 | 0.0071 | 0.0071 | 0.0073 | 0.0072 | 0.57 |
| Sn i | 0.7556 | 0.7559 | 0.9996 | 0.0059 | 0.0064 | 0.0065 | 0.0063 | 0.50 |

| T (K) | Mean U of O | Mean U of F | Mean U of Mn | Mean U of Sn |
| --- | --- | --- | --- | --- |
| 0 | 0.0095 | 0.0054 | 0.0018 | 0.0011 |
| 100 | 0.0246 | 0.0102 | 0.0030 | 0.0023 |
| 200 | 0.0462 | 0.0180 | 0.0050 | 0.0043 |
| 300 | 0.0683 | 0.0262 | 0.0072 | 0.0063 |
| 400 | 0.0907 | 0.0346 | 0.0094 | 0.0083 |
| 600 | 0.1355 | 0.0514 | 0.0140 | 0.0124 |
| 900 | 0.2029 | 0.0768 | 0.0209 | 0.0185 |

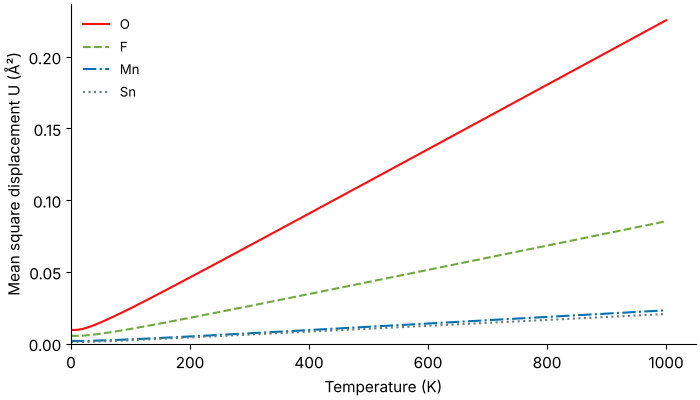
The harmonic mean square displacement along one direction in S7, averaged over directions and over each element's atoms. What remains at 0 K is zero-point motion.

#### The strongest X-ray line, worked through

For 2 0 0, d = 4.0727 Å, so 2θ = 21.80° and sin θ/λ = 0.1228 per Å. Each element's sum is over its atoms in the calculated cell of 36, and holds their phases and thermal factors.

| Element | f (electrons) | Sum, real part | Imaginary part |
| --- | --- | --- | --- |
| O | 6.91 | 3.576 | 0.000 |
| F | 7.99 | −7.306 | 0.000 |
| Mn | 21.76 | −3.963 | 0.000 |
| Sn | 44.98 | −3.961 | 0.000 |

Adding f times each sum gives |F| = 298.1 electrons. The line's strength is |F|² times the number of equivalent reflections, 4, times the Lorentz and polarisation factor (1 + cos²2θ)/(sin²θ·cos θ) = 53.0. Neutrons have the same form without the factor 1 + cos²2θ.

#### Lines

From 2θ = 3.1° to 70°, 44 distinct reflections reach 1% of the strongest for X-rays or for neutrons. Reflections that overlap are listed apart.

| h k l | d (Å) | 2θ (°) | Equivalents | X-ray F (electrons) | X-ray strength (strongest = 100) | Neutron F (fm) | Neutron strength (strongest = 100) |
| --- | --- | --- | --- | --- | --- | --- | --- |
| 1 0 0 | 8.1455 | 10.85 | 4 | 18.0 | 1.5 | 16.8 | 10.7 |
| 1 1 0 | 5.7598 | 15.37 | 4 | 22.4 | 1.2 | 18.0 | 6.2 |
| 1 1 1 | 4.7006 | 18.86 | 8 | 102.3 | 31.8 | 45.4 | 52.7 |
| 2 0 0 | 4.0727 | 21.80 | 4 | 298.1 | 100.0 | 30.4 | 8.9 |
| 0 0 2 | 4.0662 | 21.84 | 2 | 307.2 | 52.9 | 37.9 | 6.9 |
| 2 1 0 | 3.6428 | 24.42 | 8 | 22.8 | 0.9 | 17.9 | 5.0 |
| 1 0 2 | 3.6382 | 24.45 | 8 | 24.7 | 1.1 | 18.5 | 5.3 |
| 1 1 2 | 3.3220 | 26.82 | 8 | 18.9 | 0.5 | 16.4 | 3.5 |
| 2 2 0 | 2.8799 | 31.03 | 4 | 209.0 | 23.3 | 13.4 | 0.9 |
| 2 0 2 | 2.8777 | 31.05 | 8 | 198.6 | 42.1 | 22.9 | 5.1 |
| 3 0 0 | 2.7152 | 32.96 | 4 | 45.3 | 1.0 | 33.2 | 4.8 |
| 2 1 2 | 2.7134 | 32.98 | 16 | 12.7 | 0.3 | 14.0 | 3.5 |
| 3 1 0 | 2.5759 | 34.80 | 8 | 21.2 | 0.4 | 21.2 | 3.6 |
| 3 1 1 | 2.4557 | 36.56 | 16 | 79.9 | 9.6 | 36.6 | 19.5 |
| 1 1 3 | 2.4529 | 36.61 | 8 | 82.0 | 5.0 | 38.1 | 10.5 |
| 2 2 2 | 2.3503 | 38.26 | 8 | 77.2 | 4.0 | 122.4 | 100.0 |
| 3 2 0 | 2.2592 | 39.87 | 8 | 17.6 | 0.2 | 25.8 | 4.1 |
| 4 0 0 | 2.0364 | 44.45 | 4 | 346.9 | 29.1 | 140.7 | 50.6 |
| 0 0 4 | 2.0331 | 44.53 | 2 | 331.7 | 13.3 | 121.2 | 18.7 |
| 3 3 0 | 1.9199 | 47.31 | 4 | 21.3 | 0.1 | 22.8 | 1.2 |
| 3 3 1 | 1.8686 | 48.69 | 8 | 64.9 | 1.7 | 27.3 | 3.3 |
| 3 1 3 | 1.8674 | 48.72 | 16 | 65.9 | 3.4 | 28.0 | 6.9 |
| 4 2 0 | 1.8214 | 50.04 | 8 | 232.0 | 19.9 | 38.8 | 6.3 |
| 4 0 2 | 1.8209 | 50.05 | 8 | 229.1 | 19.4 | 36.6 | 5.6 |
| 2 0 4 | 1.8191 | 50.11 | 8 | 244.4 | 22.0 | 54.6 | 12.4 |
| 4 1 2 | 1.7770 | 51.38 | 16 | 15.3 | 0.2 | 16.1 | 2.1 |
| 4 2 2 | 1.6623 | 55.21 | 16 | 168.8 | 16.9 | 14.0 | 1.4 |
| 2 2 4 | 1.6610 | 55.26 | 8 | 162.5 | 7.8 | 24.5 | 2.1 |
| 4 3 0 | 1.6291 | 56.44 | 8 | 25.6 | 0.2 | 23.7 | 1.9 |
| 5 1 1 | 1.5675 | 58.87 | 16 | 79.1 | 3.2 | 48.5 | 15.2 |
| 3 3 3 | 1.5669 | 58.89 | 8 | 59.8 | 0.9 | 26.0 | 2.2 |
| 1 1 5 | 1.5653 | 58.96 | 8 | 82.2 | 1.7 | 51.1 | 8.4 |
| 5 0 2 | 1.5123 | 61.24 | 8 | 33.7 | 0.3 | 28.8 | 2.5 |
| 5 1 2 | 1.4869 | 62.40 | 16 | 9.2 | 0.0 | 13.7 | 1.1 |
| 4 4 0 | 1.4400 | 64.68 | 4 | 256.8 | 6.9 | 118.6 | 19.7 |
| 4 0 4 | 1.4388 | 64.74 | 8 | 250.6 | 13.0 | 106.4 | 31.7 |
| 5 2 2 | 1.4177 | 65.82 | 16 | 1.1 | 0.0 | 14.5 | 1.1 |
| 5 3 1 | 1.3768 | 68.04 | 16 | 69.5 | 1.8 | 43.2 | 9.8 |
| 5 1 3 | 1.3763 | 68.07 | 16 | 70.7 | 1.9 | 44.3 | 10.2 |
| 3 1 5 | 1.3753 | 68.12 | 16 | 70.5 | 1.9 | 43.1 | 9.7 |
| 6 0 0 | 1.3576 | 69.14 | 4 | 173.8 | 2.7 | 17.7 | 0.4 |
| 4 4 2 | 1.3574 | 69.15 | 8 | 185.2 | 6.2 | 33.4 | 2.9 |
| 4 2 4 | 1.3567 | 69.19 | 16 | 198.3 | 14.2 | 52.6 | 14.1 |
| 0 0 6 | 1.3554 | 69.27 | 2 | 192.1 | 1.7 | 46.2 | 1.4 |

### Limits

As a test, six supercells were drawn from the harmonic phonons' own distribution of displacements, with zero-point motion. This is the rms force that the harmonic constants miss in them, as a share of the whole, at the first of 100, 300 and 600 K where it passes 40%. The test's supercell is smaller than the phonons', and has harmonic constants of its own. A large share need not shift an element's mean frequency much.

| T (K) | All atoms of S7 | O | F | Mn | Sn |
| --- | --- | --- | --- | --- | --- |
| 100 | 79% | 92% | 19% | 26% | 21% |

Texture, absorption, anomalous scattering and diffuse scattering are left out. The neutron pattern is the nuclei's alone, with no magnetic lines. In S7 79% of the rms force at 100 K isn't harmonic, so its values at that temperature and above are rough. No separate long-range electric term is added to the phonons, so the splitting of longitudinal from transverse optical modes is missing at Γ and rough near it. Fluorescence from Mn would raise the background at this wavelength (copper Kα₁).



Further known sources of error: the mesh of k-points or wave vectors.

## Local structure and the atoms' vibrations of polymorph S7

The phonons here are calculated in the learned interatomic potential that was used for the structure search.

Total scattering and X-ray absorption fine structure see distances between atoms, blurred by vibration. Neighbours tend to move together, so the blur is less than their separate motions would give. For two atoms joined by the unit vector d, the mean square relative displacement is σ² = d·U₁·d + d·U₂·d − 2⟨(d·u₁)(d·u₂)⟩, where U is an atom's own mean square displacement and the last term is summed over all the phonons with their phases.

### Polymorph S7

The phonons are the learned potential's, from a supercell of 2952 atoms and a mesh of 8×8×8 wave vectors. Distances are those of its static structure, with no thermal expansion.

#### Near contacts

Each row is a set of contacts that symmetry makes equal, in the first shell of its two elements. Two elements are listed if their shortest distance is within 1.25 times the larger of their nearest-neighbour distances. A shell ends at the widest gap in their distances that begins within 1.35 times the shortest. σ² is in Å². The last column is the share of the two atoms' separate motion at 300 K that their moving together removes.

| Pair | Length (Å) | In the primitive cell | σ² at 20 K | σ² at 100 K | σ² at 200 K | σ² at 300 K | σ² at 450 K | σ² at 600 K | Correlation |
| --- | --- | --- | --- | --- | --- | --- | --- | --- | --- |
| O–O | 1.200 | 2 | 0.0013 | 0.0013 | 0.0013 | 0.0013 | 0.0013 | 0.0013 | 96% |
| Mn–F | 2.093 | 8 | 0.0030 | 0.0033 | 0.0042 | 0.0054 | 0.0074 | 0.0095 | 62% |
| Mn–F | 2.113 | 8 | 0.0031 | 0.0035 | 0.0045 | 0.0059 | 0.0081 | 0.0104 | 60% |
| Mn–F | 2.134 | 8 | 0.0033 | 0.0038 | 0.0050 | 0.0065 | 0.0091 | 0.0118 | 55% |
| Sn–F | 1.948 | 8 | 0.0018 | 0.0018 | 0.0019 | 0.0022 | 0.0027 | 0.0033 | 83% |
| Sn–F | 1.958 | 8 | 0.0019 | 0.0019 | 0.0020 | 0.0022 | 0.0028 | 0.0034 | 84% |
| Sn–F | 1.965 | 8 | 0.0019 | 0.0019 | 0.0021 | 0.0023 | 0.0029 | 0.0036 | 82% |

Where a shell is narrow, a measurement sees its thermal σ² and the static variance of its lengths added together. By kind, and split at any gap of over 0.2 Å, these are:

| Pair | Contacts in the primitive cell | Mean length (Å) | Static variance (Å²) | Thermal σ² at 20 K (Å²) | At 300 K | Range of lengths (Å) | Range of σ² at 300 K |
| --- | --- | --- | --- | --- | --- | --- | --- |
| O–O | 2 | 1.200 | 0.0000 | 0.0013 | 0.0013 | 1.200 to 1.200 | 0.0013 to 0.0013 |
| Mn–F | 24 | 2.113 | 0.0003 | 0.0031 | 0.0059 | 2.093 to 2.134 | 0.0054 to 0.0065 |
| Sn–F | 24 | 1.957 | 0.0000 | 0.0019 | 0.0022 | 1.948 to 1.965 | 0.0022 to 0.0023 |

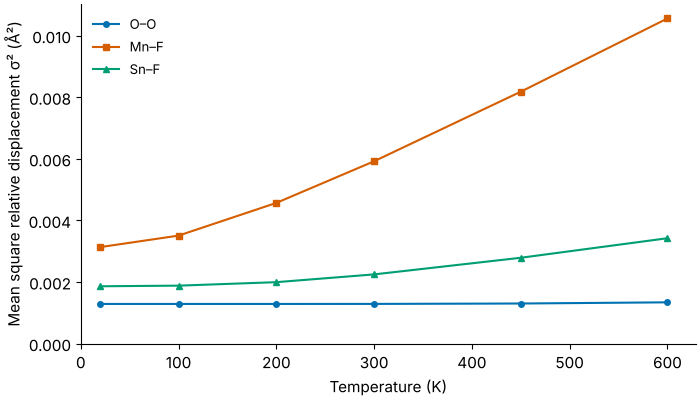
The mean σ² of each kind of near contact in S7. A stiff bond has a small value that rises slowly.

#### Pair distribution

Every pair within 13.5 Å adds a Gaussian of variance σ² at its distance. With ρᵢⱼ(r) the pairs of two elements per Å and per atom, each counted from both of its atoms, ρ the atoms per Å³ and w an element's weight, G(r) = Σ wᵢ·wⱼ·ρᵢⱼ(r)/(⟨w⟩²·r) − 4πr·ρ. Here ρ = 1/14.925. For X-rays w is taken as the atomic number, and for neutrons it is the natural element's scattering length in pymatgen's table. That length is negative for Mn, whose pairs with the other elements give negative peaks. At 300 K, in 1/Å²:

| r (Å) | X-rays | neutrons |
| --- | --- | --- |
| 1.20 | −0.73 | 0.56 |
| 1.30 | −1.09 | −1.06 |
| 1.40 | −1.18 | −1.18 |
| 1.50 | −1.26 | −1.26 |
| 1.60 | −1.35 | −1.35 |
| 1.70 | −1.43 | −1.43 |
| 1.80 | −1.46 | −1.47 |
| 1.90 | 4.13 | 2.98 |
| 2.00 | 6.63 | 3.06 |
| 2.10 | 1.46 | −4.68 |
| 2.20 | −0.22 | −3.32 |
| 2.30 | −1.68 | −1.81 |
| 2.40 | −1.84 | −1.27 |
| 2.50 | −1.68 | −0.30 |
| 2.60 | −1.21 | 1.87 |
| 2.70 | −0.62 | 4.47 |
| 2.80 | −0.50 | 5.01 |
| 2.90 | −0.84 | 3.48 |
| 3.00 | −1.18 | 1.83 |
| 3.10 | −1.42 | 0.57 |
| 3.20 | −1.63 | −0.40 |
| 3.30 | −1.85 | −1.08 |
| 3.40 | −2.08 | −1.52 |
| 3.50 | −2.28 | −1.81 |
| 3.60 | −2.41 | −1.99 |
| 3.70 | −2.46 | −2.03 |
| 3.80 | −2.36 | −1.64 |
| 3.90 | −1.22 | −0.52 |
| 4.00 | 4.27 | −2.42 |
| 4.10 | 6.15 | −2.91 |
| 4.20 | 0.69 | −1.15 |
| 4.30 | 0.36 | −0.89 |
| 4.40 | 2.11 | −0.89 |
| 4.50 | 3.46 | −0.19 |
| 4.60 | 3.40 | 0.82 |
| 4.70 | 2.01 | 1.73 |
| 4.80 | 0.18 | 2.26 |
| 4.90 | −1.31 | 2.34 |
| 5.00 | −2.26 | 1.98 |
| 5.10 | −2.84 | 1.25 |
| 5.20 | −3.24 | 0.34 |
| 5.30 | −3.52 | −0.46 |
| 5.40 | −3.49 | −0.83 |
| 5.50 | −2.13 | −0.49 |
| 5.60 | 1.88 | 0.63 |
| 5.70 | 6.33 | 1.76 |
| 5.80 | 7.15 | 1.79 |
| 5.90 | 4.68 | 0.44 |
| 6.00 | 3.03 | −0.99 |
| 6.10 | 3.00 | −0.18 |
| 6.20 | 2.33 | 0.98 |
| 6.30 | 0.11 | 0.76 |
| 6.40 | −1.71 | 0.56 |
| 6.50 | −2.76 | 0.16 |
| 6.60 | −3.45 | −0.71 |
| 6.70 | −3.84 | −1.65 |
| 6.80 | −3.58 | −2.23 |
| 6.90 | −1.69 | −2.43 |
| 7.00 | 1.25 | −2.14 |
| 7.10 | 2.19 | −0.92 |
| 7.20 | 1.48 | 0.62 |
| 7.30 | 1.11 | 1.33 |
| 7.40 | 0.19 | 1.34 |
| 7.50 | −1.58 | 1.45 |
| 7.60 | −3.22 | 1.62 |
| 7.70 | −4.22 | 1.30 |
| 7.80 | −4.75 | 0.35 |
| 7.90 | −4.70 | −0.71 |
| 8.00 | −2.58 | −0.99 |

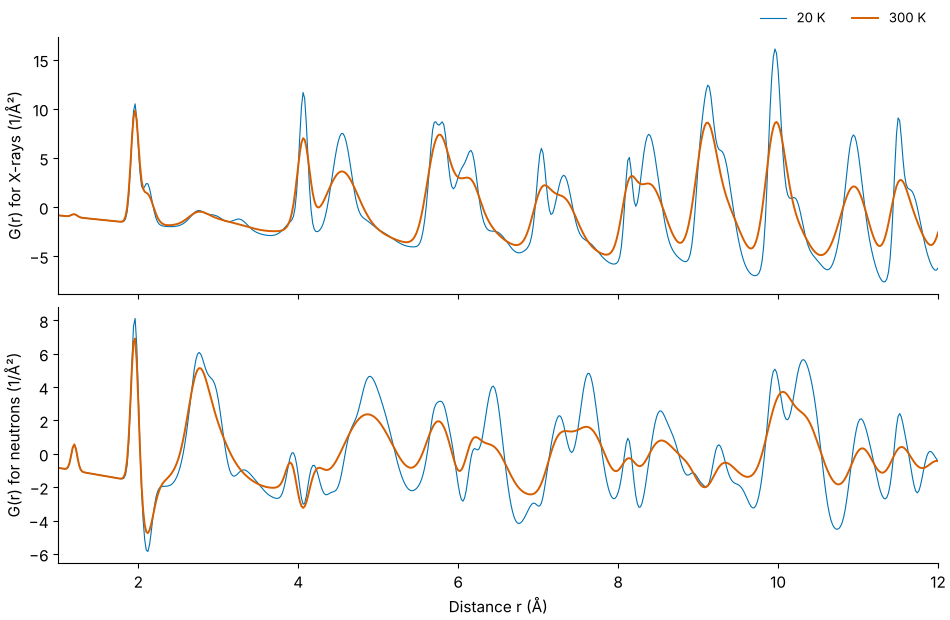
The reduced pair distribution function of S7 at 20 and 300 K, weighted for X-rays and for neutrons. The peaks' widths come from harmonic vibration alone, with no instrument's blur.

#### Kinetic energies and isotopes

An atom's kinetic energy K is half of its share of every mode's energy, and its mean force constant is its mass times its mean square angular frequency. K exceeds the classical 3kT/2 by an amount that, when hot, goes as the force constant over the mass, so among one element's sites the stiffest draws the heavy isotopes most. Modes too soft to count elsewhere are given their classical energy here. For a nominal isotope one unit heavier than the element's mean mass m, whether or not it has one, ln β = (K/kT − 3/2)/(m + 1), to first order in the mass. For the first site below at 300 K that is (59.146/25.852 − 1.5)/(16.00 + 1) = 46.35×10⁻³. Between two phases at equilibrium the difference of their 1000 ln β is the vibrational part of the fractionation, per thousand. In the heaviest elements the nucleus's size matters more.

| Element | Atoms | Nearest neighbour (Å) | K at 20 K (meV) | K at 300 K | K at 600 K | Force constant (N/m) | 1000 ln β at 300 K | At 600 K |
| --- | --- | --- | --- | --- | --- | --- | --- | --- |
| O | 4 | 1.200 | 36.128 | 59.146 | 91.753 | 440 | 46.35 | 16.15 |
| F | 8 | 1.965 | 27.728 | 47.057 | 81.969 | 136 | 16.01 | 4.27 |
| F | 8 | 1.958 | 26.880 | 47.004 | 81.970 | 137 | 15.91 | 4.27 |
| F | 8 | 1.948 | 27.077 | 47.388 | 82.204 | 144 | 16.65 | 4.50 |
| Mn | 4 | 2.093 | 19.274 | 42.278 | 79.345 | 157 | 2.42 | 0.62 |
| Sn | 4 | 1.948 | 21.817 | 44.640 | 80.674 | 601 | 1.89 | 0.50 |

### Limits

As a test, six supercells were drawn from the harmonic phonons' own distribution of displacements, with zero-point motion. This is the rms force that the harmonic constants miss in them, as a share of the whole, at the first of 100, 300 and 600 K where it passes 40%. The test's supercell is smaller than the phonons', and has harmonic constants of its own. A large share need not shift an element's mean frequency much.

| T (K) | All atoms of S7 | O | F | Mn | Sn |
| --- | --- | --- | --- | --- | --- |
| 100 | 79% | 92% | 19% | 26% | 21% |

The motion is harmonic, so the peaks are symmetric. These values have no error bar of their own. The potential has no spins, so magnetic order, its heat capacity and its coupling to the lattice are left out. In S7 79% of the rms force at 100 K isn't harmonic, so its values at that temperature and above are rough. No separate long-range electric term is added to the phonons, so the splitting of longitudinal from transverse optical modes is missing at Γ and rough near it.

## Optical properties of MnSnOF6 in polymorph S7

It is one ordered structure, in space group P42/mcm.

#### Set-up

The cell has 36 atoms, and these vectors in Å, which fix the axes x, y and z and all fractional coordinates: a₁ = (5.7499, -5.7497, 0.0013); a₂ = (5.7499, 5.7497, 0.0013); a₃ = (-0.0007, 0.0000, 8.1484). The ground state is that of r²SCAN+rVV10 in VASP, at 600 eV on a 2×2×2 mesh, with 308 valence electrons. A Hubbard U − J of 1.7 eV on the d shell of Mn is added, as calculated in VASP for this composition, chosen within the range tried to match HSE06's moment, and the structure is kept as it was relaxed, without a U and with the relaxation's own spins. The spins are in the lowest collinear order that was found for a cell of 36 atoms, with opposed sublattices.

```
       N       E                     dE             d eps       ncg     rms          rms(c)
DAV:   1     0.948516133568E+04    0.94852E+04   -0.11086E+05 11004   0.864E+03
DAV:   2     0.403424927886E+04   -0.54509E+04   -0.47948E+04  8384   0.225E+03
DAV:   3     0.948459698183E+03   -0.30858E+04   -0.29204E+04  9968   0.955E+02
DAV:   4    -0.816614396732E+02   -0.10301E+04   -0.95251E+03 11504   0.673E+02
DAV:   5    -0.366294245824E+03   -0.28463E+03   -0.26487E+03 11808   0.514E+02
DAV:   6    -0.449081769040E+03   -0.82788E+02   -0.78113E+02 12032   0.319E+02    0.678E+01
DAV:   7    -0.333686588568E+03    0.11540E+03   -0.28153E+02 11776   0.217E+02    0.435E+01
DAV:   8    -0.339358841080E+03   -0.56723E+01   -0.63930E+01 12032   0.102E+02    0.348E+01
DAV:   9    -0.337785467955E+03    0.15734E+01   -0.44476E+01 12016   0.983E+01    0.176E+01
DAV:  10    -0.339562984709E+03   -0.17775E+01   -0.12530E+01 11536   0.546E+01    0.133E+01
DAV:  11    -0.340022688871E+03   -0.45970E+00   -0.31654E+00 11768   0.231E+01    0.570E+00
DAV:  12    -0.340029495684E+03   -0.68068E-02   -0.10424E+00 11336   0.163E+01    0.359E+00
DAV:  13    -0.340054431045E+03   -0.24935E-01   -0.33761E-01 12000   0.598E+00    0.204E+00
DAV:  14    -0.340060123080E+03   -0.56920E-02   -0.10522E-01 11320   0.579E+00    0.138E+00
DAV:  15    -0.340055501368E+03    0.46217E-02   -0.33448E-02 11784   0.274E+00    0.473E-01
DAV:  16    -0.340056435300E+03   -0.93393E-03   -0.12284E-02 11656   0.142E+00    0.216E-01
DAV:  17    -0.340056653979E+03   -0.21868E-03   -0.32374E-03 11832   0.680E-01    0.903E-02
DAV:  18    -0.340056748486E+03   -0.94508E-04   -0.10768E-03 11112   0.490E-01    0.601E-02
DAV:  19    -0.340056804288E+03   -0.55802E-04   -0.36313E-04  9312   0.178E-01    0.186E-02
DAV:  20    -0.340056874359E+03   -0.70071E-04   -0.12110E-04  6248   0.126E-01    0.321E-02
DAV:  21    -0.340056899618E+03   -0.25259E-04   -0.50531E-05  5608   0.653E-02    0.493E-03
DAV:  22    -0.340056899108E+03    0.50956E-06   -0.20311E-05  5144   0.535E-02
   1 F= -.34005690E+03 E0= -.34005690E+03  d E =-.348685E-11  mag=    -0.0000
```

Its density was then held while many empty bands were found on other meshes. ε₂ is the sum of the squared dipoles of all the vertical transitions at each energy, broadened by Gaussians of 0.1 eV, since tetrahedra need too much memory in so large a cell. This treats electrons and holes as independent, so it has no excitons, no local fields and no transitions that need a phonon. These are the optical run's main settings.

```
ENCUT = 600
NBANDS = 314
ISMEAR = 0
SIGMA = 0.1
ISPIN = 2
LDAU = True
LDAUL = -1 -1 2 -1
LDAUU = 0.0 0.0 1.7 0.0
METAGGA = R2SCAN
LUSE_VDW = True
BPARAM = 11.95
CPARAM = 0.0093
ICHARG = 11
LOPTICS = True
OMEGAMAX = 120
NEDOS = 12001
CSHIFT = 1e-06
```

#### Convergence

On the 2×2×2 mesh VASP's real part begins with the static tensor:

```
  frequency dependent      REAL DIELECTRIC FUNCTION (independent particle, no local field effects) density-density
     E(ev)        X           Y           Z
    0.000000    2.069353    2.069431    2.230402
```

On the 3×3×3 mesh VASP's real part begins with the static tensor:

```
  frequency dependent      REAL DIELECTRIC FUNCTION (independent particle, no local field effects) density-density
     E(ev)        X           Y           Z
    0.000000    2.068929    2.068841    2.232127
```

| Mesh | Distinct points | Bands | Complete to (eV) | Least direct gap (eV) | ε₁(0) along x | Along y | Along z | Mean |
| --- | --- | --- | --- | --- | --- | --- | --- | --- |
| 2×2×2 | 8 | 320 | 26.69 | 2.218 | 2.069 | 2.069 | 2.230 | 2.123 |
| 3×3×3 | 14 | 320 | 27.3 | 2.219 | 2.069 | 2.069 | 2.232 | 2.123 |

A run is complete up to its top band's lowest level, measured from the valence top. VASP rounds the number of bands up to suit its processors, so two meshes can have unlike numbers. The finer mesh is the one used from here on. As a check, the static limit was also summed directly from the dipoles at the mesh's points, as ε = 1 + (8π e²/V) Σ w r²/ΔE, where r² is the squared dipole as a mean over x, y and z, with e² = 14.400 eV Å, V = 538.78 Å³ and w each point's weight with its spins. That gives 2.123, against 2.123 from VASP. Up to 24 eV, where both runs are complete, this sum is 2.004 on the coarser mesh and 2.004 on the finer. The table shows how this sum and the oscillator strengths build up with the transitions' energy.

| Up to (eV) | ε₁(0) so far | Electrons' worth of strength |
| --- | --- | --- |
| 3 | 1.003 | 0.01 |
| 4 | 1.047 | 0.25 |
| 5 | 1.163 | 1.17 |
| 6 | 1.190 | 1.51 |
| 7 | 1.232 | 2.20 |
| 8 | 1.303 | 3.77 |
| 9 | 1.356 | 5.21 |
| 10 | 1.409 | 7.10 |
| 12 | 1.574 | 14.67 |
| 14 | 1.665 | 20.78 |
| 16 | 1.765 | 29.54 |
| 18 | 1.836 | 37.59 |
| 20 | 1.903 | 46.93 |
| 22 | 1.961 | 56.87 |
| 24 | 2.004 | 65.95 |
| 26 | 2.042 | 75.01 |
| 28 | 2.065 | 81.57 |
| 30 | 2.083 | 87.51 |
| all | 2.123 | 113.78 |

A complete set of bands would give about the cell's 308 electrons, so 194 are missing, all in transitions above 27.3 eV. One electron's strength at the energy ΔE adds (4π e² ħ²/mV)/ΔE² = 2.56 eV²/ΔE² to the static permittivity. So the permittivity here is too low, by at most 194 × 2.56/27.3² = 0.67, and by less as far as those transitions lie higher.

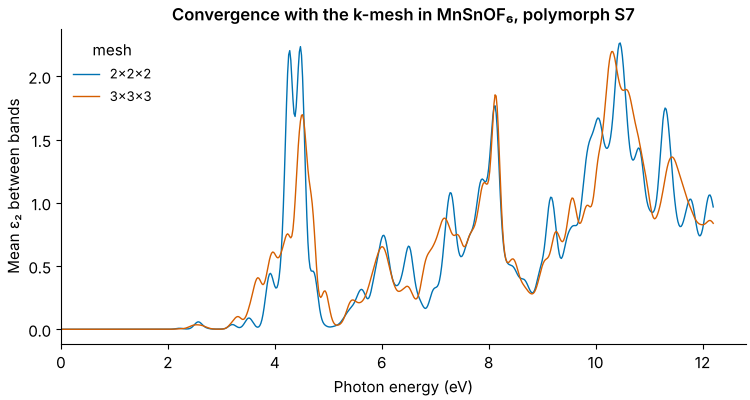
The mean ε₂ of transitions between bands on each k-mesh, as calculated, with no shift and no further smoothing.

#### The gap

The band edges were sought on the finer mesh and in a further run at the held density, at Γ and at the points where the band edges lay without a U. These are VASP's levels in eV round the gap, where the edges and the least direct gap lie. The two spins have the same levels, so either stands for both.

```
 spin component 1
 k-point     1 :       0.0000    0.3333    0.0000
  band No.  band energies     occupation
    153       0.1522      1.00000
    154       0.3946      1.00000
    155       2.6138      0.00000
    156       2.6170      0.00000
 spin component 1
 k-point    10 :       0.3333    0.3333    0.3333
  band No.  band energies     occupation
    153       0.0745      1.00000
    154       0.1302      1.00000
    155       2.6053      0.00000
    156       2.6070      0.00000
```

So r²SCAN+rVV10+U has the valence top at (0, 0.333, 0) and the conduction bottom at (0.333, 0.333, 0.333), and its gap is 2.6053 − 0.3946 = 2.211 eV. The least direct gap is 2.219 eV, at (0, 0.333, 0).

A semilocal functional tends to make gaps too narrow, so the levels were calculated again in the hybrid HSE06, with no U. A gap needs fewer k-points than a spectrum does. It was run at 500 eV on a 2×2×2 mesh, with the points where the band edges lay without a U added at no weight where the mesh lacks them. r²SCAN+U was run first with the same settings and no rVV10, to give the starting orbitals and a gap to compare with.

```
 spin component 1
 k-point     1 :       0.0000    0.0000    0.0000
  band No.  band energies     occupation
    153       0.1326      1.00000
    154       0.3896      1.00000
    155       2.6209      0.00000
    156       2.6214      0.00000
 spin component 1
 k-point     8 :       0.5000    0.5000    0.5000
  band No.  band energies     occupation
    153       0.0434      1.00000
    154       0.0440      1.00000
    155       2.6052      0.00000
    156       2.6059      0.00000
 spin component 1
 k-point     3 :       0.0000    0.5000    0.0000
  band No.  band energies     occupation
    153       0.1525      1.00000
    154       0.3894      1.00000
    155       2.6165      0.00000
    156       2.6209      0.00000
```

Its gap is 2.6052 − 0.3896 = 2.216 eV, and its least direct gap among these few points 2.227 eV. The hybrid then took these settings and cycles.

```
ENCUT = 500
NBANDS = 168
ISPIN = 2
GGA = PE
LHFCALC = True
HFSCREEN = 0.20787
PRECFOCK = Fast
```

```
       N       E                     dE             d eps       ncg     rms          rms(c)
DAV:   1    -0.267336327246E+03   -0.26734E+03   -0.31739E+00 11536   0.151E+01    0.813E-01
DAV:   2    -0.267390075351E+03   -0.53748E-01   -0.37994E-01 13376   0.560E+00    0.733E-01
DAV:   3    -0.267395530983E+03   -0.54556E-02   -0.49637E-02 13264   0.268E+00    0.519E-01
DAV:   4    -0.267396452296E+03   -0.92131E-03   -0.11380E-02 10352   0.121E+00    0.388E-01
DAV:   5    -0.267396523837E+03   -0.71541E-04   -0.26639E-03  6888   0.733E-01    0.290E-01
DAV:   6    -0.267396464427E+03    0.59410E-04   -0.67320E-04  4432   0.466E-01    0.220E-01
DAV:   7    -0.267396433365E+03    0.31062E-04   -0.47923E-04  4320   0.385E-01
   1 F= -.26739643E+03 E0= -.26739643E+03  d E =-.113023E-35  mag=    -0.0000
```

These are its levels at every point that was run, in spin 1.

```
 spin component 1
 k-point     1 :       0.0000    0.0000    0.0000
  band No.  band energies     occupation
    153      -0.7297      1.00000
    154      -0.4707      1.00000
    155       3.3818      0.00000
    156       3.3833      0.00000
 k-point     2 :       0.5000    0.0000    0.0000
  band No.  band energies     occupation
    153      -0.8454      1.00000
    154      -0.8349      1.00000
    155       3.3765      0.00000
    156       3.3831      0.00000
 k-point     3 :       0.0000    0.5000    0.0000
  band No.  band energies     occupation
    153      -0.7348      1.00000
    154      -0.4710      1.00000
    155       3.3765      0.00000
    156       3.3814      0.00000
 k-point     4 :       0.5000    0.5000    0.0000
  band No.  band energies     occupation
    153      -0.8559      1.00000
    154      -0.8421      1.00000
    155       3.3748      0.00000
    156       3.3764      0.00000
 k-point     5 :       0.0000    0.0000    0.5000
  band No.  band energies     occupation
    153      -0.8407      1.00000
    154      -0.8400      1.00000
    155       3.3760      0.00000
    156       3.3764      0.00000
 k-point     6 :       0.5000    0.0000    0.5000
  band No.  band energies     occupation
    153      -0.8481      1.00000
    154      -0.8476      1.00000
    155       3.3618      0.00000
    156       3.3748      0.00000
 k-point     7 :       0.0000    0.5000    0.5000
  band No.  band energies     occupation
    153      -0.8559      1.00000
    154      -0.8553      1.00000
    155       3.3623      0.00000
    156       3.3745      0.00000
 k-point     8 :       0.5000    0.5000    0.5000
  band No.  band energies     occupation
    153      -0.8593      1.00000
    154      -0.8587      1.00000
    155       3.3618      0.00000
    156       3.3625      0.00000
 k-point     9 :       0.3333    0.0000    0.0000
  band No.  band energies     occupation
    153      -0.7853      1.00000
    154      -0.6657      1.00000
    155       3.3777      0.00000
    156       3.3827      0.00000
 k-point    10 :       0.3333    0.3333    0.0000
  band No.  band energies     occupation
    153      -0.7909      1.00000
    154      -0.6645      1.00000
    155       3.3761      0.00000
    156       3.3784      0.00000
```

The valence top lies at Γ and the conduction bottom at (0.5, 0, 0.5), so the gap is 3.3618 − (-0.4707) = 3.833 eV. Among these points the least direct gap is 3.848 eV, at (0, 0.5, 0). At the same settings the hybrid thus changes the gap by +1.617 eV. Those settings, with no rVV10, a lower cutoff and fewer points, take the gap from r²SCAN+rVV10+U's 2.211 to 2.216 eV, which no error bar here covers. Against the gap of the spectrum's own bands, HSE06's lies 3.8325 − 2.2107 = 1.6218 eV higher. Moving all their empty levels up by that puts their least direct gap at 2.219 + 1.622 = 3.84 eV.

For an error bar both were run again on a 1×1×1 mesh. First r²SCAN+U, then HSE06:

```
 spin component 1
 k-point     1 :       0.0000    0.0000    0.0000
  band No.  band energies     occupation
    153       0.0978      1.00000
    154       0.3481      1.00000
    155       2.6206      0.00000
    156       2.6215      0.00000
 spin component 1
 k-point     3 :       0.3333    0.3333    0.0000
  band No.  band energies     occupation
    153       0.0597      1.00000
    154       0.1684      1.00000
    155       2.6162      0.00000
    156       2.6181      0.00000
```

```
 spin component 1
 k-point     1 :       0.0000    0.0000    0.0000
  band No.  band energies     occupation
    153      -0.7443      1.00000
    154      -0.4959      1.00000
    155       3.3875      0.00000
    156       3.3894      0.00000
 spin component 1
 k-point     3 :       0.3333    0.3333    0.0000
  band No.  band energies     occupation
    153      -0.7916      1.00000
    154      -0.6839      1.00000
    155       3.3797      0.00000
    156       3.3823      0.00000
```

Here the gaps are 2.6162 − 0.3481 = 2.268 eV and 3.3797 − (-0.4959) = 3.876 eV, so the hybrid's change is +1.607 eV. HSE06's gaps on the two meshes differ by |3.8325 − 3.8756| = 0.0431 eV.

Spin–orbit coupling was left out, since without a U no p, d or f shell of arsenic or a heavier element makes up 5% of either band edge.

#### Which transitions are allowed

A transition's oscillator strength along an axis is f = ΔE |r|² / (ħ²/2m), with r the dipole between its two states, read from VASP's file WAVEDER. It is added up over degenerate levels, for one spin. ħ²/2m is 3.810 eV Å². Here and below, physical constants are CODATA's. V1 is the highest filled band and C1 the lowest empty one. Here a transition counts as allowed if f reaches 0.05 along some axis, as forbidden if it stays under 0.001, and as weak in between. These are the lowest at the points of the further run, among those from at most the 11 highest filled bands to at most the 7 lowest empty ones, with r²SCAN+rVV10+U's own energies.

At (0, 0.333, 0):

| ΔE (eV) | From | To | r² along x, y, z (Å²) | f along x | f along y | f along z | Kind |
| --- | --- | --- | --- | --- | --- | --- | --- |
| 2.219 | V1 (Mn d 74% and F p 22%) | C1 (O p 93%) | 0.0038, 0.0036, 0.0000 | 0.0022 | 0.0021 | 0.0000 | weak |
| 2.222 | V1 (Mn d 74% and F p 22%) | C2 (O p 93%) | 0.0001, 0.0002, 0.0000 | 0.0000 | 0.0001 | 0.0000 | forbidden |
| 2.462 | V2 (Mn d 78% and F p 17%) | C1 (O p 93%) | 0.0005, 0.0006, 0.0000 | 0.0003 | 0.0004 | 0.0000 | forbidden |
| 2.465 | V2 (Mn d 78% and F p 17%) | C2 (O p 93%) | 0.0001, 0.0001, 0.0002 | 0.0001 | 0.0000 | 0.0001 | forbidden |
| 2.719 | V3 (Mn d 81% and F p 12%) | C1 (O p 93%) | 0.0001, 0.0002, 0.0001 | 0.0001 | 0.0001 | 0.0001 | forbidden |
| 2.722 | V3 (Mn d 81% and F p 12%) | C2 (O p 93%) | 0.0027, 0.0026, 0.0000 | 0.0019 | 0.0019 | 0.0000 | weak |
| 2.939 | V4 (Mn d 81%) | C1 (O p 93%) | 0.0000, 0.0000, 0.0000 | 0.0000 | 0.0000 | 0.0000 | forbidden |
| 2.942 | V4 (Mn d 81%) | C2 (O p 93%) | 0.0005, 0.0005, 0.0002 | 0.0004 | 0.0004 | 0.0002 | forbidden |
| 3.141 | V1 (Mn d 74% and F p 22%) | C3 (Sn s 44%, F p 27% and F s 17%) | 0.0000, 0.0000, 0.0000 | 0.0000 | 0.0000 | 0.0000 | forbidden |
| 3.215 | V5+6 (O p 86%) | C1 (O p 93%) | 0.0001, 0.0001, 0.0003 | 0.0000 | 0.0000 | 0.0002 | forbidden |

At (0.333, 0, 0):

| ΔE (eV) | From | To | r² along x, y, z (Å²) | f along x | f along y | f along z | Kind |
| --- | --- | --- | --- | --- | --- | --- | --- |
| 2.399 | V1 (Mn d 77% and F p 18%) | C1 (O p 93%) | 0.0003, 0.0003, 0.0000 | 0.0002 | 0.0002 | 0.0000 | forbidden |
| 2.403 | V1 (Mn d 77% and F p 18%) | C2 (O p 93%) | 0.0016, 0.0017, 0.0000 | 0.0010 | 0.0011 | 0.0000 | weak |
| 2.525 | V2 (Mn d 77% and F p 17%) | C1 (O p 93%) | 0.0004, 0.0004, 0.0000 | 0.0003 | 0.0003 | 0.0000 | forbidden |
| 2.530 | V2 (Mn d 77% and F p 17%) | C2 (O p 93%) | 0.0005, 0.0005, 0.0002 | 0.0004 | 0.0003 | 0.0001 | forbidden |
| 2.646 | V3 (Mn d 78% and F p 15%) | C1 (O p 93%) | 0.0017, 0.0018, 0.0000 | 0.0012 | 0.0013 | 0.0000 | weak |
| 2.651 | V3 (Mn d 78% and F p 15%) | C2 (O p 93%) | 0.0004, 0.0003, 0.0002 | 0.0003 | 0.0002 | 0.0002 | forbidden |
| 2.779 | V4 (Mn d 81% and F p 11%) | C1 (O p 93%) | 0.0001, 0.0001, 0.0000 | 0.0001 | 0.0001 | 0.0000 | forbidden |
| 2.783 | V4 (Mn d 81% and F p 11%) | C2 (O p 93%) | 0.0003, 0.0003, 0.0000 | 0.0002 | 0.0002 | 0.0000 | forbidden |
| 3.212 | V5 (O p 85%) | C1 (O p 93%) | 0.0000, 0.0000, 0.0003 | 0.0000 | 0.0000 | 0.0003 | forbidden |
| 3.215 | V6 (O p 86%) | C1 (O p 93%) | 0.0000, 0.0000, 0.0000 | 0.0000 | 0.0000 | 0.0000 | forbidden |

At (0.333, 0.333, 0):

| ΔE (eV) | From | To | r² along x, y, z (Å²) | f along x | f along y | f along z | Kind |
| --- | --- | --- | --- | --- | --- | --- | --- |
| 2.397 | V1 (Mn d 77% and F p 18%) | C1+2 (O p 93%) | 0.0021, 0.0021, 0.0000 | 0.0013 | 0.0013 | 0.0000 | weak |
| 2.512 | V2 (Mn d 79% and F p 16%) | C1+2 (O p 93%) | 0.0017, 0.0011, 0.0001 | 0.0011 | 0.0007 | 0.0001 | weak |
| 2.641 | V3 (Mn d 80% and F p 14%) | C1+2 (O p 93%) | 0.0016, 0.0033, 0.0001 | 0.0011 | 0.0023 | 0.0001 | weak |
| 2.764 | V4 (Mn d 80% and F p 12%) | C1+2 (O p 93%) | 0.0003, 0.0004, 0.0000 | 0.0002 | 0.0003 | 0.0000 | forbidden |
| 3.214 | V5+6 (O p 85%) | C1+2 (O p 93%) | 0.0000, 0.0000, 0.0004 | 0.0000 | 0.0000 | 0.0003 | forbidden |
| 3.461 | V7 (Mn d 85% and F p 14%) | C1+2 (O p 93%) | 0.0011, 0.0011, 0.0008 | 0.0010 | 0.0010 | 0.0008 | forbidden |
| 3.502 | V8 (Mn d 87% and F p 12%) | C1+2 (O p 93%) | 0.0009, 0.0009, 0.0012 | 0.0008 | 0.0008 | 0.0011 | weak |
| 3.514 | V9 (Mn d 87% and F p 12%) | C1+2 (O p 93%) | 0.0012, 0.0019, 0.0025 | 0.0011 | 0.0017 | 0.0023 | weak |
| 3.521 | V10 (Mn d 87% and F p 12%) | C1+2 (O p 93%) | 0.0038, 0.0026, 0.0018 | 0.0035 | 0.0024 | 0.0016 | weak |
| 3.533 | V11 (Mn d 82% and F p 13%) | C1+2 (O p 93%) | 0.0006, 0.0006, 0.0002 | 0.0005 | 0.0005 | 0.0002 | forbidden |

At Γ:

| ΔE (eV) | From | To | r² along x, y, z (Å²) | f along x | f along y | f along z | Kind |
| --- | --- | --- | --- | --- | --- | --- | --- |
| 2.223 | V1 (Mn d 74% and F p 22%) | C1+2 (O p 93%) | 0.0041, 0.0040, 0.0000 | 0.0024 | 0.0024 | 0.0000 | weak |
| 2.481 | V2 (Mn d 76% and F p 18%) | C1+2 (O p 93%) | 0.0006, 0.0006, 0.0000 | 0.0004 | 0.0004 | 0.0000 | forbidden |
| 2.722 | V3 (Mn d 79% and F p 14%) | C1+2 (O p 93%) | 0.0031, 0.0031, 0.0002 | 0.0022 | 0.0022 | 0.0001 | weak |
| 2.752 | V1 (Mn d 74% and F p 22%) | C3 (Sn s 47%, F p 21% and F s 20%) | 0.0000, 0.0000, 0.0000 | 0.0000 | 0.0000 | 0.0000 | forbidden |
| 2.968 | V4 (Mn d 82%) | C1+2 (O p 93%) | 0.0007, 0.0007, 0.0001 | 0.0005 | 0.0005 | 0.0001 | forbidden |
| 3.010 | V2 (Mn d 76% and F p 18%) | C3 (Sn s 47%, F p 21% and F s 20%) | 0.0000, 0.0000, 0.0000 | 0.0000 | 0.0000 | 0.0000 | forbidden |
| 3.216 | V5 (O p 86%) | C1+2 (O p 93%) | 0.0000, 0.0000, 0.0004 | 0.0000 | 0.0000 | 0.0004 | forbidden |
| 3.220 | V6 (O p 88%) | C1+2 (O p 93%) | 0.0001, 0.0000, 0.0003 | 0.0000 | 0.0000 | 0.0003 | forbidden |
| 3.251 | V3 (Mn d 79% and F p 14%) | C3 (Sn s 47%, F p 21% and F s 20%) | 0.0001, 0.0001, 0.0000 | 0.0001 | 0.0001 | 0.0000 | forbidden |
| 3.418 | V7 (Mn d 84% and F p 16%) | C1+2 (O p 93%) | 0.0010, 0.0010, 0.0016 | 0.0009 | 0.0009 | 0.0015 | weak |

The lowest transition, at (0, 0.333, 0), goes from Mn d 74% and F p 22% to O p 93%. It is weak, with f = 0.002 along x. None of the transitions listed is allowed.

#### The spectrum

These are rows of VASP's imaginary part, every 0.1 eV and then every 0.5, on the 3×3×3 mesh, from just under the gap, before any shift.

```
  frequency dependent IMAGINARY DIELECTRIC FUNCTION (independent particle, no local field effects) density-density
     E(ev)      X         Y         Z
    2.000000    0.000041    0.000040    0.000000
    2.100000    0.001220    0.001208    0.000002
    2.200000    0.005203    0.005165    0.000152
    2.300000    0.007419    0.007391    0.003672
    2.400000    0.020002    0.020029    0.021505
    2.500000    0.033731    0.033858    0.035572
    2.600000    0.036076    0.036194    0.025673
    2.700000    0.022180    0.022317    0.017208
    2.800000    0.006387    0.006441    0.004775
    2.900000    0.001281    0.001285    0.000692
    3.000000    0.000645    0.000644    0.001613
    3.100000    0.000804    0.000804    0.035434
    3.200000    0.015789    0.015785    0.146557
    3.300000    0.060358    0.060344    0.183923
    3.400000    0.063247    0.063039    0.101957
    3.500000    0.144352    0.142932    0.149043
    3.600000    0.280122    0.278916    0.382671
    3.700000    0.328126    0.327968    0.573843
    3.800000    0.315881    0.315968    0.367661
    3.900000    0.530926    0.530853    0.509425
    4.000000    0.533445    0.533490    0.755123
    4.100000    0.656579    0.656602    0.460658
    4.200000    0.934438    0.934397    0.306093
    4.300000    0.918194    0.918092    0.356630
    4.400000    1.339882    1.339738    0.776860
    4.500000    1.784747    1.783791    1.546855
    4.600000    1.297434    1.296840    1.613039
    4.700000    0.796664    0.797051    1.395314
    4.800000    0.286678    0.286800    0.517256
    4.900000    0.215164    0.215280    0.393553
    5.000000    0.163044    0.163162    0.364065
    5.100000    0.044940    0.045059    0.076835
    5.200000    0.039409    0.039512    0.027840
    5.300000    0.084624    0.084760    0.109886
    5.400000    0.147365    0.147285    0.334192
    5.500000    0.140060    0.139789    0.397142
    5.600000    0.114336    0.114094    0.404680
    5.700000    0.145665    0.145835    0.520189
    5.800000    0.190089    0.190280    0.832563
    5.900000    0.244833    0.245065    1.195556
    6.000000    0.280298    0.280264    1.399058
    6.100000    0.268561    0.268110    1.157701
    6.200000    0.255951    0.255919    0.672486
    6.300000    0.211978    0.212042    0.500257
    6.400000    0.228214    0.229038    0.501521
    6.500000    0.187278    0.187219    0.621393
    6.600000    0.147909    0.147666    0.467760
    6.700000    0.262695    0.261757    0.355759
    6.800000    0.526024    0.526519    0.468778
    6.900000    0.547183    0.546565    0.741925
    7.000000    0.582225    0.582306    0.907057
    7.100000    0.835061    0.835324    0.791381
    7.200000    0.940119    0.940658    0.760229
    7.300000    0.707584    0.707416    0.883968
    7.400000    0.673536    0.673429    0.860816
    7.500000    0.705106    0.706464    0.641717
    7.600000    0.715086    0.715555    0.663806
    7.700000    0.801846    0.801380    0.772558
    7.800000    0.934899    0.934820    0.964962
    7.900000    1.087528    1.087095    1.283180
    8.000000    0.877758    0.877448    1.797238
    8.100000    0.590716    0.591107    4.181488
    8.200000    0.520193    0.520601    3.069561
    8.300000    0.509127    0.509214    0.771082
    8.400000    0.435568    0.435562    0.749281
    8.500000    0.351636    0.352032    0.877470
    8.600000    0.292012    0.291900    0.594863
    8.700000    0.273787    0.273640    0.424658
    8.800000    0.246767    0.246707    0.345332
    8.900000    0.276578    0.276009    0.460661
    9.000000    0.478521    0.477719    0.543488
    9.100000    0.573606    0.573726    0.532911
    9.200000    0.714601    0.715409    0.679027
    9.300000    0.785285    0.785152    0.683263
    9.400000    0.722389    0.722296    0.643611
    9.500000    0.902998    0.903941    0.963442
    9.600000    0.987460    0.986557    1.078234
    9.700000    0.841040    0.839618    0.837075
    9.800000    0.939612    0.940159    0.977168
    9.900000    1.013002    1.013524    0.854152
   10.000000    1.230513    1.230102    1.070787
   10.100000    1.454008    1.452891    1.573671
   10.200000    1.770092    1.770989    2.107456
   10.300000    2.115790    2.114986    2.343954
   10.400000    2.121283    2.121266    1.873907
   10.500000    2.011051    2.015220    1.600563
   10.600000    1.972420    1.975593    1.724836
   10.700000    1.748123    1.748004    1.693368
   10.800000    1.473962    1.472327    1.645470
   10.900000    1.255478    1.254256    1.374612
   11.000000    1.024122    1.024317    1.073181
   11.100000    0.870499    0.869971    0.869352
   11.200000    0.966608    0.966465    0.972250
   11.300000    1.161872    1.161834    1.271070
   11.400000    1.351973    1.352627    1.354179
   11.500000    1.322511    1.321504    1.291652
   11.600000    1.237184    1.236689    1.089373
   11.700000    1.042008    1.041524    1.055337
   11.800000    0.847980    0.847321    1.113916
   11.900000    0.821036    0.821097    0.897848
   12.000000    0.834252    0.834607    0.817922
   12.100000    0.910806    0.910688    0.761551
   12.200000    0.879820    0.877862    0.738068
   12.500000    0.769236    0.769385    0.684569
   13.000000    0.891568    0.891102    1.017649
   13.500000    0.963643    0.964224    1.087200
   14.000000    1.150702    1.150015    1.138597
   14.500000    1.182439    1.182369    1.112806
   15.000000    0.894687    0.893850    1.073477
   15.500000    1.377311    1.376240    1.072346
   16.000000    1.042862    1.042961    1.173369
   16.500000    0.867965    0.868255    1.011538
   17.000000    0.898909    0.898150    1.149176
   17.500000    0.947008    0.946047    1.030189
   18.000000    0.888663    0.887777    0.973995
   18.500000    1.024546    1.022702    0.987246
   19.000000    0.958330    0.958560    1.032821
   19.500000    0.896375    0.897552    0.986974
   20.000000    0.873047    0.873164    0.845139
   20.500000    0.862121    0.861752    1.012096
   21.000000    1.032313    1.032417    0.997704
   21.500000    0.919218    0.918094    1.043219
   22.000000    0.794314    0.794349    0.735645
   22.500000    0.864005    0.863807    0.656695
   23.000000    0.812959    0.812961    0.765169
```

Every transition under 30 eV was moved up by the 1.622 eV that brings the gap to HSE06's, with its dipole kept, and ε₁ was found again. That takes the mean static permittivity from 2.12 to 1.97, with principal values from 1.93 to 2.06.

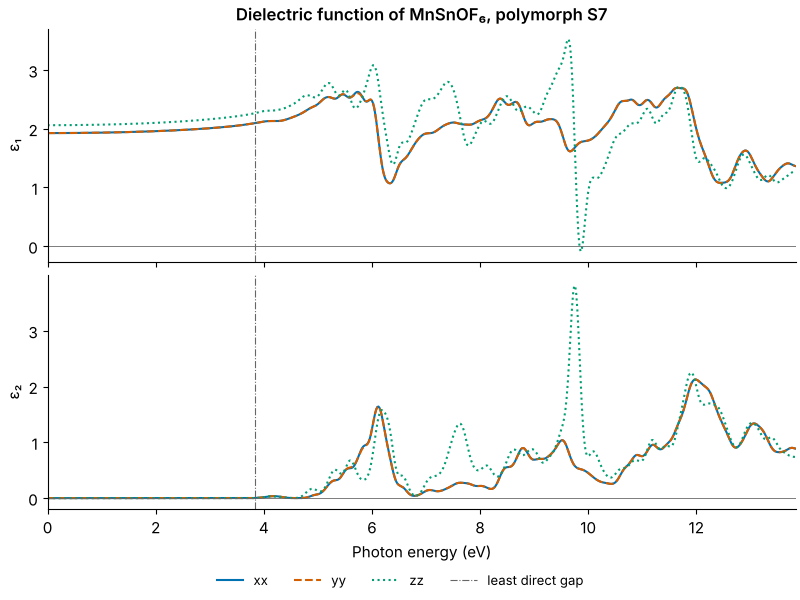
The real (top) and imaginary (bottom) diagonal parts of the dielectric tensor from independent transitions in r²SCAN+rVV10+U, moved up by 1.62 eV to HSE06's gap, smoothed by 0.05 eV.

The table gives the tensor that results, in the axes above, each value as a mean over 0.02 eV. The complex index is n + ik = √ε, the absorption coefficient is α = 4πk/λ, and the reflectance face on is |(√ε − 1)/(√ε + 1)|². In the table n, k and α are those of the mean of the tensor's diagonal, and R is the mean over its three principal polarisations.

| Energy (eV) | ε₁ xx | ε₁ yy | ε₁ zz | ε₁ xz | ε₂ xx | ε₂ yy | ε₂ zz | ε₂ xz | n | k | α (1/µm) | R (%) |
| --- | --- | --- | --- | --- | --- | --- | --- | --- | --- | --- | --- | --- |
| 0.0 | 1.93 | 1.93 | 2.06 | 0.00 | 0.00 | 0.00 | 0.00 | 0.00 | 1.404 | 0.000 | 0.00 | 2.8 |
| 0.5 | 1.93 | 1.93 | 2.06 | 0.00 | 0.00 | 0.00 | 0.00 | 0.00 | 1.404 | 0.000 | 0.00 | 2.8 |
| 1.0 | 1.93 | 1.93 | 2.07 | 0.00 | 0.00 | 0.00 | 0.00 | 0.00 | 1.407 | 0.000 | 0.00 | 2.9 |
| 1.5 | 1.94 | 1.94 | 2.08 | 0.00 | 0.00 | 0.00 | 0.00 | 0.00 | 1.410 | 0.000 | 0.00 | 2.9 |
| 2.0 | 1.96 | 1.96 | 2.10 | 0.00 | 0.00 | 0.00 | 0.00 | 0.00 | 1.416 | 0.000 | 0.00 | 3.0 |
| 2.5 | 1.98 | 1.98 | 2.13 | 0.00 | 0.00 | 0.00 | 0.00 | 0.00 | 1.424 | 0.000 | 0.00 | 3.1 |
| 2.9 | 2.00 | 2.00 | 2.15 | 0.00 | 0.00 | 0.00 | 0.00 | 0.00 | 1.433 | 0.000 | 0.00 | 3.2 |
| 3.0 | 2.01 | 2.01 | 2.16 | 0.00 | 0.00 | 0.00 | 0.00 | 0.00 | 1.435 | 0.000 | 0.00 | 3.2 |
| 3.1 | 2.02 | 2.02 | 2.17 | 0.00 | 0.00 | 0.00 | 0.00 | 0.00 | 1.438 | 0.000 | 0.00 | 3.2 |
| 3.2 | 2.02 | 2.02 | 2.18 | 0.00 | 0.00 | 0.00 | 0.00 | 0.00 | 1.441 | 0.000 | 0.00 | 3.3 |
| 3.3 | 2.03 | 2.03 | 2.19 | 0.00 | 0.00 | 0.00 | 0.00 | 0.00 | 1.444 | 0.000 | 0.00 | 3.3 |
| 3.4 | 2.04 | 2.04 | 2.20 | 0.00 | 0.00 | 0.00 | 0.00 | 0.00 | 1.447 | 0.000 | 0.00 | 3.3 |
| 3.5 | 2.05 | 2.05 | 2.21 | 0.00 | 0.00 | 0.00 | 0.00 | 0.00 | 1.451 | 0.000 | 0.00 | 3.4 |
| 3.6 | 2.06 | 2.06 | 2.23 | 0.00 | 0.00 | 0.00 | 0.00 | 0.00 | 1.455 | 0.000 | 0.00 | 3.4 |
| 3.7 | 2.08 | 2.08 | 2.24 | -0.01 | 0.00 | 0.00 | 0.00 | 0.00 | 1.460 | 0.000 | 0.00 | 3.5 |
| 3.8 | 2.09 | 2.09 | 2.26 | -0.01 | 0.00 | 0.00 | 0.00 | 0.00 | 1.465 | 0.000 | 0.00 | 3.6 |
| 3.9 | 2.10 | 2.10 | 2.28 | -0.01 | 0.01 | 0.01 | 0.00 | 0.00 | 1.471 | 0.002 | 0.07 | 3.6 |
| 4.0 | 2.12 | 2.12 | 2.30 | -0.01 | 0.02 | 0.02 | 0.02 | -0.01 | 1.478 | 0.005 | 0.22 | 3.7 |
| 4.1 | 2.13 | 2.13 | 2.31 | 0.00 | 0.03 | 0.03 | 0.04 | -0.01 | 1.480 | 0.011 | 0.46 | 3.7 |
| 4.2 | 2.13 | 2.13 | 2.31 | 0.00 | 0.04 | 0.04 | 0.03 | 0.00 | 1.480 | 0.012 | 0.50 | 3.7 |
| 4.3 | 2.13 | 2.13 | 2.33 | 0.00 | 0.03 | 0.03 | 0.02 | 0.00 | 1.482 | 0.008 | 0.36 | 3.8 |
| 4.4 | 2.15 | 2.15 | 2.35 | 0.00 | 0.01 | 0.01 | 0.01 | 0.00 | 1.490 | 0.003 | 0.12 | 3.9 |
| 4.5 | 2.18 | 2.18 | 2.40 | 0.00 | 0.00 | 0.00 | 0.00 | 0.00 | 1.502 | 0.000 | 0.02 | 4.0 |
| 4.6 | 2.22 | 2.22 | 2.45 | -0.01 | 0.00 | 0.00 | 0.00 | 0.00 | 1.515 | 0.000 | 0.01 | 4.2 |
| 4.7 | 2.26 | 2.26 | 2.53 | -0.01 | 0.00 | 0.00 | 0.02 | 0.00 | 1.533 | 0.003 | 0.12 | 4.4 |
| 4.8 | 2.32 | 2.32 | 2.58 | -0.01 | 0.01 | 0.01 | 0.12 | 0.00 | 1.552 | 0.015 | 0.73 | 4.7 |
| 4.9 | 2.37 | 2.37 | 2.54 | -0.01 | 0.05 | 0.05 | 0.18 | 0.00 | 1.558 | 0.031 | 1.52 | 4.8 |
| 5.0 | 2.41 | 2.41 | 2.53 | -0.03 | 0.06 | 0.06 | 0.12 | -0.01 | 1.566 | 0.026 | 1.33 | 4.9 |
| 5.1 | 2.51 | 2.51 | 2.70 | -0.02 | 0.12 | 0.12 | 0.13 | -0.04 | 1.605 | 0.038 | 1.96 | 5.4 |
| 5.2 | 2.55 | 2.55 | 2.81 | 0.02 | 0.25 | 0.25 | 0.33 | -0.03 | 1.627 | 0.084 | 4.44 | 5.8 |
| 5.3 | 2.50 | 2.50 | 2.67 | 0.02 | 0.33 | 0.33 | 0.55 | -0.01 | 1.603 | 0.127 | 6.81 | 5.6 |
| 5.4 | 2.56 | 2.56 | 2.52 | 0.01 | 0.32 | 0.32 | 0.43 | 0.00 | 1.599 | 0.110 | 6.05 | 5.5 |
| 5.5 | 2.59 | 2.60 | 2.71 | 0.01 | 0.52 | 0.52 | 0.48 | 0.00 | 1.630 | 0.155 | 8.62 | 6.1 |
| 5.6 | 2.50 | 2.51 | 2.51 | 0.00 | 0.53 | 0.54 | 0.76 | -0.01 | 1.594 | 0.191 | 10.83 | 5.8 |
| 5.7 | 2.64 | 2.61 | 2.30 | 0.02 | 0.60 | 0.62 | 0.49 | -0.01 | 1.596 | 0.178 | 10.31 | 5.7 |
| 5.8 | 2.60 | 2.59 | 2.48 | 0.01 | 0.89 | 0.87 | 0.32 | 0.02 | 1.614 | 0.215 | 12.62 | 6.2 |
| 5.9 | 2.39 | 2.40 | 2.74 | 0.00 | 0.94 | 0.93 | 0.33 | 0.01 | 1.601 | 0.229 | 13.69 | 6.3 |
| 6.0 | 2.59 | 2.59 | 3.13 | 0.00 | 1.19 | 1.19 | 0.63 | 0.00 | 1.691 | 0.297 | 18.04 | 7.9 |
| 6.1 | 2.01 | 2.02 | 2.99 | 0.00 | 1.75 | 1.75 | 1.42 | 0.00 | 1.612 | 0.508 | 31.42 | 9.2 |
| 6.2 | 1.21 | 1.21 | 2.19 | 0.00 | 1.42 | 1.42 | 1.62 | 0.00 | 1.356 | 0.548 | 34.41 | 7.7 |
| 6.3 | 1.07 | 1.08 | 1.70 | 0.00 | 0.88 | 0.88 | 1.46 | 0.00 | 1.215 | 0.441 | 28.15 | 4.8 |
| 6.4 | 1.08 | 1.08 | 1.26 | 0.00 | 0.40 | 0.40 | 0.73 | 0.01 | 1.094 | 0.234 | 15.19 | 1.5 |
| 6.5 | 1.41 | 1.41 | 1.75 | 0.00 | 0.22 | 0.22 | 0.35 | 0.01 | 1.240 | 0.106 | 6.95 | 1.4 |
| 6.6 | 1.47 | 1.47 | 1.74 | -0.01 | 0.19 | 0.19 | 0.42 | 0.01 | 1.253 | 0.105 | 7.03 | 1.5 |
| 6.7 | 1.60 | 1.60 | 1.84 | -0.01 | 0.05 | 0.05 | 0.11 | 0.01 | 1.296 | 0.028 | 1.91 | 1.7 |
| 6.8 | 1.76 | 1.76 | 2.12 | -0.01 | 0.03 | 0.03 | 0.03 | 0.00 | 1.371 | 0.012 | 0.82 | 2.5 |
| 6.9 | 1.87 | 1.87 | 2.38 | -0.01 | 0.07 | 0.07 | 0.08 | 0.00 | 1.429 | 0.026 | 1.79 | 3.1 |
| 7.0 | 1.93 | 1.93 | 2.52 | -0.01 | 0.14 | 0.14 | 0.29 | 0.00 | 1.459 | 0.064 | 4.56 | 3.6 |
| 7.1 | 1.92 | 1.92 | 2.49 | -0.01 | 0.15 | 0.15 | 0.39 | 0.00 | 1.454 | 0.079 | 5.68 | 3.5 |
| 7.2 | 1.97 | 1.97 | 2.55 | -0.01 | 0.12 | 0.12 | 0.40 | 0.00 | 1.472 | 0.071 | 5.21 | 3.7 |
| 7.3 | 2.04 | 2.04 | 2.71 | 0.00 | 0.14 | 0.14 | 0.48 | 0.00 | 1.506 | 0.083 | 6.12 | 4.2 |
| 7.4 | 2.08 | 2.08 | 2.83 | -0.01 | 0.18 | 0.18 | 0.76 | 0.01 | 1.532 | 0.122 | 9.13 | 4.7 |
| 7.5 | 2.11 | 2.11 | 2.71 | -0.03 | 0.23 | 0.23 | 1.11 | -0.01 | 1.530 | 0.172 | 13.08 | 5.0 |
| 7.6 | 2.09 | 2.09 | 2.36 | -0.01 | 0.28 | 0.28 | 1.37 | -0.03 | 1.492 | 0.216 | 16.62 | 4.9 |
| 7.7 | 2.07 | 2.07 | 1.83 | 0.00 | 0.27 | 0.27 | 1.27 | -0.02 | 1.426 | 0.211 | 16.46 | 4.3 |
| 7.8 | 2.06 | 2.07 | 1.67 | 0.00 | 0.26 | 0.26 | 0.77 | -0.01 | 1.399 | 0.154 | 12.21 | 3.4 |
| 7.9 | 2.09 | 2.09 | 1.89 | -0.01 | 0.21 | 0.21 | 0.51 | -0.01 | 1.427 | 0.109 | 8.74 | 3.4 |
| 8.0 | 2.15 | 2.15 | 2.09 | -0.01 | 0.22 | 0.22 | 0.48 | -0.02 | 1.463 | 0.106 | 8.60 | 3.8 |
| 8.1 | 2.17 | 2.16 | 2.15 | 0.00 | 0.20 | 0.20 | 0.61 | -0.02 | 1.474 | 0.115 | 9.46 | 4.0 |
| 8.2 | 2.27 | 2.27 | 2.05 | 0.00 | 0.15 | 0.15 | 0.52 | 0.00 | 1.484 | 0.092 | 7.65 | 4.0 |
| 8.3 | 2.47 | 2.47 | 2.22 | -0.02 | 0.21 | 0.21 | 0.36 | -0.01 | 1.547 | 0.084 | 7.07 | 4.7 |
| 8.4 | 2.53 | 2.54 | 2.47 | 0.00 | 0.48 | 0.48 | 0.43 | -0.04 | 1.592 | 0.146 | 12.39 | 5.5 |
| 8.5 | 2.39 | 2.39 | 2.59 | 0.01 | 0.57 | 0.57 | 0.68 | -0.04 | 1.578 | 0.191 | 16.48 | 5.5 |
| 8.6 | 2.43 | 2.44 | 2.44 | 0.04 | 0.56 | 0.56 | 0.90 | -0.02 | 1.575 | 0.214 | 18.63 | 5.7 |
| 8.7 | 2.48 | 2.48 | 2.27 | 0.03 | 0.78 | 0.78 | 0.83 | 0.01 | 1.572 | 0.252 | 22.25 | 5.9 |
| 8.8 | 2.21 | 2.21 | 2.36 | 0.02 | 0.95 | 0.95 | 0.74 | 0.00 | 1.529 | 0.287 | 25.61 | 5.6 |
| 8.9 | 2.02 | 2.02 | 2.38 | 0.01 | 0.75 | 0.75 | 0.87 | 0.00 | 1.488 | 0.266 | 24.00 | 4.9 |
| 9.0 | 2.12 | 2.12 | 2.28 | 0.01 | 0.67 | 0.67 | 0.89 | 0.01 | 1.494 | 0.249 | 22.73 | 4.9 |
| 9.1 | 2.11 | 2.11 | 2.22 | 0.00 | 0.71 | 0.71 | 0.69 | -0.01 | 1.484 | 0.238 | 21.93 | 4.7 |
| 9.2 | 2.14 | 2.14 | 2.54 | 0.01 | 0.70 | 0.70 | 0.61 | 0.00 | 1.524 | 0.219 | 20.45 | 5.1 |
| 9.3 | 2.17 | 2.17 | 2.68 | 0.01 | 0.78 | 0.78 | 0.76 | 0.00 | 1.549 | 0.249 | 23.49 | 5.6 |
| 9.4 | 2.16 | 2.16 | 2.93 | 0.01 | 0.89 | 0.89 | 0.89 | 0.00 | 1.580 | 0.281 | 26.78 | 6.2 |
| 9.5 | 1.99 | 1.98 | 3.07 | 0.03 | 1.07 | 1.07 | 1.24 | -0.01 | 1.573 | 0.359 | 34.52 | 6.8 |
| 9.6 | 1.63 | 1.63 | 3.49 | 0.03 | 0.96 | 0.96 | 1.53 | 0.02 | 1.546 | 0.372 | 36.17 | 6.7 |
| 9.7 | 1.61 | 1.61 | 3.44 | 0.01 | 0.64 | 0.64 | 3.65 | 0.03 | 1.578 | 0.520 | 51.14 | 8.1 |
| 9.8 | 1.74 | 1.74 | 0.08 | -0.01 | 0.53 | 0.53 | 3.75 | 0.03 | 1.261 | 0.634 | 63.01 | 10.6 |
| 9.9 | 1.79 | 1.79 | -0.09 | -0.02 | 0.51 | 0.52 | 1.05 | 0.01 | 1.121 | 0.308 | 30.92 | 8.4 |
| 10.0 | 1.79 | 1.79 | 1.05 | -0.01 | 0.45 | 0.45 | 0.68 | 0.00 | 1.261 | 0.210 | 21.31 | 2.6 |
| 10.1 | 1.84 | 1.84 | 1.19 | -0.01 | 0.37 | 0.37 | 0.91 | 0.00 | 1.292 | 0.212 | 21.71 | 3.0 |
| 10.2 | 1.93 | 1.93 | 1.15 | -0.01 | 0.30 | 0.30 | 0.66 | 0.00 | 1.303 | 0.161 | 16.61 | 2.7 |
| 10.3 | 2.04 | 2.04 | 1.35 | 0.00 | 0.28 | 0.28 | 0.45 | 0.00 | 1.351 | 0.124 | 12.94 | 2.7 |
| 10.4 | 2.15 | 2.15 | 1.60 | 0.00 | 0.25 | 0.25 | 0.35 | 0.00 | 1.406 | 0.101 | 10.67 | 3.1 |
| 10.5 | 2.32 | 2.32 | 1.87 | 0.00 | 0.26 | 0.26 | 0.42 | 0.00 | 1.476 | 0.106 | 11.30 | 3.9 |
| 10.6 | 2.48 | 2.48 | 1.91 | 0.00 | 0.42 | 0.42 | 0.55 | 0.00 | 1.522 | 0.153 | 16.41 | 4.7 |
| 10.7 | 2.45 | 2.46 | 2.00 | 0.00 | 0.57 | 0.57 | 0.53 | 0.00 | 1.529 | 0.182 | 19.70 | 4.9 |
| 10.8 | 2.53 | 2.52 | 2.11 | 0.00 | 0.66 | 0.67 | 0.65 | 0.01 | 1.559 | 0.211 | 23.14 | 5.4 |
| 10.9 | 2.41 | 2.40 | 2.07 | -0.01 | 0.81 | 0.81 | 0.69 | 0.00 | 1.535 | 0.250 | 27.65 | 5.4 |
| 11.0 | 2.41 | 2.41 | 2.21 | -0.01 | 0.72 | 0.72 | 0.63 | -0.01 | 1.546 | 0.224 | 24.97 | 5.3 |
| 11.1 | 2.52 | 2.53 | 2.41 | 0.00 | 0.85 | 0.85 | 0.88 | -0.01 | 1.599 | 0.269 | 30.30 | 6.3 |
| 11.2 | 2.39 | 2.39 | 2.13 | 0.01 | 1.00 | 1.00 | 1.11 | 0.00 | 1.553 | 0.333 | 37.81 | 6.3 |
| 11.3 | 2.35 | 2.35 | 2.09 | -0.01 | 0.86 | 0.86 | 0.85 | 0.02 | 1.531 | 0.279 | 31.94 | 5.5 |
| 11.4 | 2.52 | 2.52 | 2.28 | -0.03 | 0.90 | 0.91 | 0.94 | -0.01 | 1.589 | 0.288 | 33.29 | 6.3 |
| 11.5 | 2.56 | 2.56 | 2.27 | -0.01 | 1.00 | 1.00 | 0.91 | -0.02 | 1.599 | 0.304 | 35.46 | 6.6 |
| 11.6 | 2.71 | 2.71 | 2.65 | -0.01 | 1.16 | 1.16 | 0.99 | -0.04 | 1.674 | 0.330 | 38.85 | 7.8 |
| 11.7 | 2.68 | 2.68 | 2.73 | 0.05 | 1.41 | 1.41 | 1.47 | -0.04 | 1.694 | 0.421 | 49.95 | 8.9 |
| 11.8 | 2.71 | 2.71 | 2.63 | 0.06 | 1.68 | 1.68 | 1.96 | 0.03 | 1.717 | 0.516 | 61.67 | 10.2 |
| 11.9 | 2.42 | 2.42 | 2.01 | 0.00 | 2.08 | 2.08 | 2.35 | 0.06 | 1.648 | 0.658 | 79.33 | 11.5 |
| 12.0 | 1.98 | 1.98 | 1.39 | -0.04 | 2.15 | 2.14 | 2.01 | 0.01 | 1.506 | 0.697 | 84.76 | 11.1 |
| 12.1 | 1.68 | 1.69 | 1.49 | -0.02 | 2.04 | 2.04 | 1.63 | -0.01 | 1.435 | 0.664 | 81.38 | 9.9 |
| 12.2 | 1.47 | 1.47 | 1.49 | -0.01 | 1.99 | 1.99 | 1.71 | -0.02 | 1.393 | 0.680 | 84.09 | 10.0 |
| 12.3 | 1.17 | 1.17 | 1.36 | 0.01 | 1.81 | 1.81 | 1.68 | -0.02 | 1.301 | 0.678 | 84.55 | 9.6 |
| 12.4 | 1.08 | 1.07 | 1.20 | 0.01 | 1.51 | 1.51 | 1.66 | 0.00 | 1.232 | 0.635 | 79.75 | 8.5 |
| 12.5 | 1.08 | 1.08 | 0.99 | 0.01 | 1.30 | 1.30 | 1.44 | 0.00 | 1.173 | 0.573 | 72.64 | 7.1 |
| 12.6 | 1.10 | 1.10 | 0.98 | 0.00 | 1.09 | 1.09 | 1.15 | 0.01 | 1.139 | 0.487 | 62.24 | 5.4 |
| 12.7 | 1.30 | 1.30 | 1.19 | -0.01 | 0.88 | 0.88 | 0.90 | 0.00 | 1.185 | 0.374 | 48.08 | 3.6 |
| 12.8 | 1.54 | 1.54 | 1.49 | 0.00 | 0.94 | 0.94 | 0.93 | -0.01 | 1.288 | 0.363 | 47.06 | 4.0 |
| 12.9 | 1.65 | 1.65 | 1.60 | 0.01 | 1.11 | 1.11 | 1.20 | 0.00 | 1.347 | 0.423 | 55.34 | 5.3 |
| 13.0 | 1.56 | 1.56 | 1.40 | 0.00 | 1.32 | 1.32 | 1.36 | 0.01 | 1.327 | 0.503 | 66.30 | 6.4 |
| 13.1 | 1.34 | 1.34 | 1.20 | 0.00 | 1.35 | 1.34 | 1.33 | 0.00 | 1.256 | 0.533 | 70.75 | 6.5 |
| 13.2 | 1.21 | 1.21 | 1.09 | 0.00 | 1.25 | 1.26 | 1.13 | 0.00 | 1.195 | 0.507 | 67.89 | 5.8 |
| 13.3 | 1.08 | 1.08 | 1.23 | 0.00 | 1.10 | 1.10 | 1.03 | 0.00 | 1.160 | 0.464 | 62.55 | 5.0 |
| 13.4 | 1.14 | 1.14 | 1.16 | 0.00 | 0.87 | 0.87 | 1.13 | 0.01 | 1.151 | 0.416 | 56.45 | 4.1 |
| 13.5 | 1.29 | 1.29 | 1.06 | -0.01 | 0.82 | 0.82 | 0.94 | 0.00 | 1.162 | 0.370 | 50.67 | 3.5 |
| 13.6 | 1.37 | 1.37 | 1.15 | 0.00 | 0.83 | 0.82 | 0.83 | 0.00 | 1.190 | 0.347 | 47.89 | 3.2 |
| 13.7 | 1.43 | 1.43 | 1.20 | 0.00 | 0.88 | 0.88 | 0.77 | 0.00 | 1.214 | 0.348 | 48.28 | 3.3 |
| 13.8 | 1.36 | 1.36 | 1.28 | 0.00 | 0.90 | 0.91 | 0.74 | 0.00 | 1.208 | 0.352 | 49.17 | 3.3 |
| 14.0 | 1.36 | 1.36 | 1.43 | 0.01 | 0.82 | 0.82 | 0.66 | 0.00 | 1.219 | 0.315 | 44.65 | 2.9 |
| 14.5 | 1.62 | 1.62 | 1.76 | -0.01 | 0.97 | 0.97 | 0.85 | -0.01 | 1.336 | 0.348 | 51.15 | 4.2 |
| 15.0 | 1.44 | 1.43 | 1.52 | 0.00 | 1.06 | 1.06 | 1.18 | 0.00 | 1.283 | 0.428 | 65.05 | 4.9 |
| 15.5 | 1.56 | 1.56 | 1.39 | 0.00 | 1.18 | 1.18 | 1.22 | 0.01 | 1.309 | 0.456 | 71.66 | 5.5 |
| 16.0 | 1.44 | 1.44 | 1.07 | -0.01 | 1.19 | 1.19 | 1.29 | 0.00 | 1.247 | 0.490 | 79.40 | 5.8 |
| 16.5 | 1.08 | 1.08 | 1.23 | 0.02 | 1.10 | 1.10 | 1.09 | 0.01 | 1.163 | 0.472 | 78.99 | 5.1 |
| 17.0 | 1.55 | 1.55 | 1.37 | -0.01 | 1.06 | 1.06 | 1.02 | 0.01 | 1.286 | 0.408 | 70.24 | 4.6 |
| 17.5 | 0.87 | 0.87 | 1.15 | -0.01 | 1.01 | 1.02 | 1.16 | -0.01 | 1.095 | 0.485 | 86.06 | 5.4 |
| 18.0 | 0.94 | 0.94 | 1.18 | -0.02 | 0.87 | 0.87 | 0.88 | 0.00 | 1.087 | 0.400 | 72.98 | 3.8 |
| 18.5 | 1.15 | 1.15 | 1.09 | 0.00 | 0.84 | 0.84 | 1.08 | 0.00 | 1.138 | 0.404 | 75.80 | 3.9 |
| 19.0 | 1.13 | 1.13 | 1.09 | 0.01 | 0.91 | 0.91 | 0.98 | 0.00 | 1.135 | 0.411 | 79.18 | 4.0 |
| 19.5 | 1.11 | 1.11 | 0.95 | 0.00 | 0.90 | 0.90 | 1.05 | 0.00 | 1.111 | 0.426 | 84.11 | 4.2 |
| 20.0 | 1.14 | 1.14 | 0.94 | 0.00 | 0.98 | 0.98 | 1.16 | 0.00 | 1.132 | 0.459 | 92.99 | 4.9 |
| 20.5 | 0.85 | 0.85 | 0.62 | 0.01 | 1.06 | 1.05 | 1.28 | -0.02 | 1.035 | 0.546 | 113.53 | 6.8 |
| 21.0 | 0.97 | 0.97 | 0.80 | 0.00 | 0.82 | 0.82 | 1.06 | -0.01 | 1.048 | 0.428 | 91.19 | 4.3 |
| 21.5 | 0.97 | 0.97 | 0.60 | 0.01 | 0.82 | 0.82 | 1.07 | 0.00 | 1.021 | 0.441 | 96.08 | 4.8 |
| 22.0 | 0.87 | 0.87 | 0.71 | 0.00 | 0.93 | 0.93 | 1.11 | 0.00 | 1.025 | 0.484 | 107.91 | 5.5 |
| 22.5 | 0.96 | 0.96 | 0.76 | 0.00 | 0.92 | 0.92 | 0.81 | 0.00 | 1.037 | 0.427 | 97.34 | 4.3 |
| 23.0 | 0.75 | 0.75 | 0.61 | 0.01 | 1.02 | 1.02 | 1.01 | 0.00 | 0.985 | 0.517 | 120.43 | 6.4 |
| 23.5 | 0.71 | 0.71 | 0.46 | -0.01 | 0.80 | 0.80 | 0.82 | 0.00 | 0.906 | 0.444 | 105.81 | 5.6 |
| 24.0 | 0.79 | 0.79 | 0.54 | 0.01 | 0.82 | 0.82 | 0.68 | 0.01 | 0.937 | 0.412 | 100.21 | 4.6 |
| 24.5 | 0.81 | 0.81 | 0.78 | 0.00 | 0.77 | 0.77 | 0.70 | -0.01 | 0.973 | 0.382 | 94.98 | 3.6 |
| 25.0 | 0.72 | 0.72 | 0.76 | 0.01 | 0.92 | 0.92 | 0.86 | 0.00 | 0.974 | 0.463 | 117.33 | 5.2 |

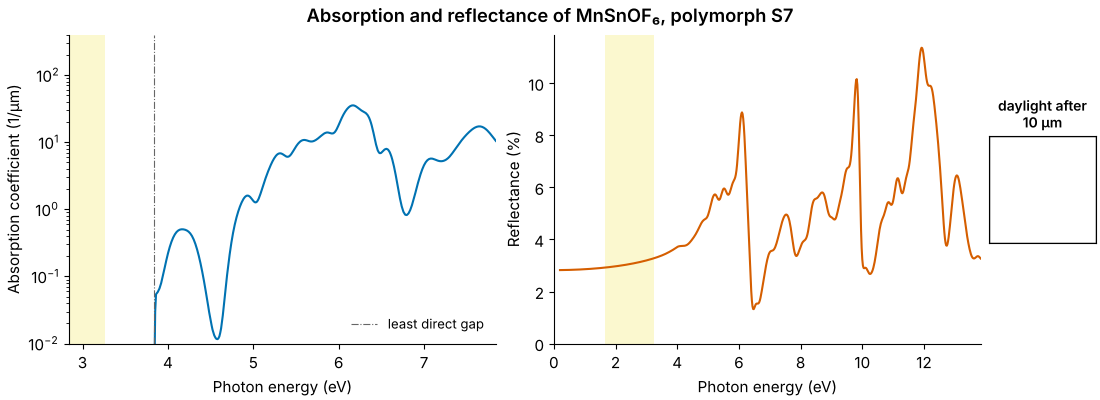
The absorption coefficient of the mean permittivity (left), and the reflectance face on as a mean over polarisations, smoothed by 0.05 eV (middle), moved up by 1.62 eV to HSE06's gap. Yellow marks the visible range. The square is the colour of daylight after 10 µm of the crystal, with no loss to reflection.

Daylight that has passed 10 µm of the crystal has the CIELAB coordinates L* 100, a* 0, b* 0, which is colourless. With no shift it has L* 87, a* 29, b* 33, which is red. Daylight and the eye are the CIE's standards, D65 and the observer of 1931. Excitons, which are left out, absorb below the gap, and so could colour it.

These are the most prominent peaks of the mean ε₂ between bands below 14 eV, after smoothing by 0.1 eV. The shares are those of the transitions within 0.25 eV of each, by the shells on which they start and end.

| Energy (eV) | ε₂ | Largest shares |
| --- | --- | --- |
| 6.14 | 1.39 | Mn d → Sn s 33% and Mn d → F p 31% |
| 7.62 | 0.58 | F p → O p 85% |
| 9.72 | 1.43 | F p → Sn s 21%, F p → F p 21% and O p → O p 18% |
| 11.96 | 2.04 | F p → F p 23%, F p → Sn s 20% and F p → Mn d 16% |
| 13.06 | 1.28 | F p → Mn d 37%, F p → F p 18% and F p → Sn p 11% |

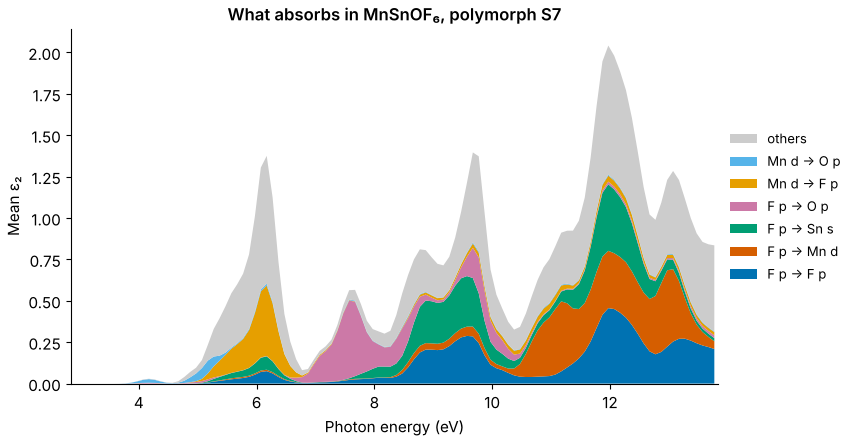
The mean ε₂, moved up by 1.62 eV to HSE06's gap, smoothed by 0.1 eV and split by the shells on which its transitions start and end. The shares are those at the coarser mesh's points, by the states' weights in the atoms' spheres.

#### Energy loss and films

A fast electron loses energy in proportion to −Im(1/ε), which peaks at a plasmon, where ε₁ passes through zero. A peak at which ε₁ stays far from zero comes from transitions between bands, and the main plasmon can lie above the range shown. Local fields, which are left out, move such peaks, and transitions above 30 eV count here only by their static part. The curve is highest near the end of its range, and isn't reliable there, since local fields can damp such a rise strongly and the calculated bands are running out.

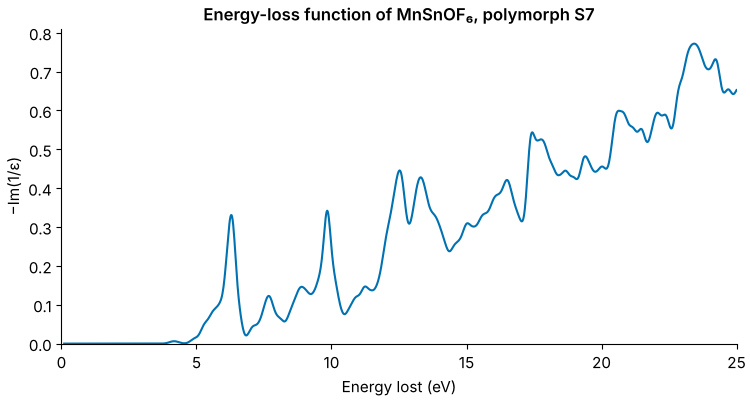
The loss function of the mean permittivity, as fast electrons would see it at small angles, moved up by 1.62 eV to HSE06's gap, smoothed by 0.1 eV.

| Peak (eV) | −Im(1/ε) | ε₁ there | ε₂ there |
| --- | --- | --- | --- |
| 12.52 | 0.45 | 1.05 | 1.30 |
| 13.30 | 0.43 | 1.13 | 1.08 |
| 17.44 | 0.54 | 0.88 | 1.06 |
| 20.64 | 0.60 | 0.83 | 0.98 |
| 23.44 | 0.77 | 0.62 | 0.83 |

A free-standing film of thickness d passes the share |(1 − r²) e^(iδ) / (1 − r² e^(2iδ))|² of the light, with r = (√ε − 1)/(√ε + 1) and δ = 2π √ε d/λ. The table gives it in %, for the mean permittivity.

| Wavelength (nm) | 50 nm | 200 nm | 1000 nm |
| --- | --- | --- | --- |
| 193 | 58.2 | 11.0 | 0.0 |
| 248 | 80.0 | 64.5 | 23.4 |
| 355 | 88.2 | 89.2 | 96.3 |
| 405 | 90.0 | 88.6 | 98.8 |
| 486 | 92.3 | 96.6 | 97.8 |
| 589 | 94.4 | 99.8 | 96.3 |
| 656 | 95.3 | 97.9 | 92.0 |
| 1064 | 98.1 | 89.2 | 91.1 |
| 1550 | 99.1 | 91.0 | 96.5 |
| 2500 | 99.6 | 95.2 | 98.3 |

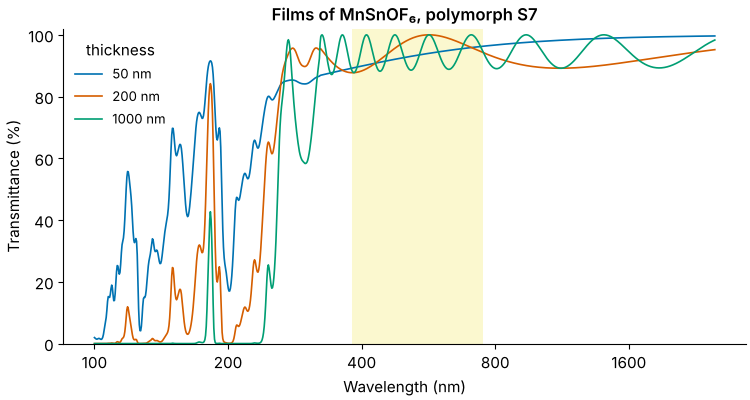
The transmittance of free-standing films of fine grains, with their interference fringes, moved up by 1.62 eV to HSE06's gap. Yellow marks the visible range.

#### Refractive index

Under the gap the principal indices are the roots of the tensor's eigenvalues, and the birefringence is the greatest less the least. The lattice's part, which lowers the index in the infrared, is left out.

| Wavelength (nm) | Least | Middle | Greatest | Mean | Birefringence |
| --- | --- | --- | --- | --- | --- |
| 355 | 1.432 | 1.432 | 1.487 | 1.450 | 0.055 |
| 405 | 1.419 | 1.419 | 1.472 | 1.436 | 0.053 |
| 486 | 1.408 | 1.408 | 1.459 | 1.425 | 0.051 |
| 589 | 1.401 | 1.401 | 1.451 | 1.417 | 0.050 |
| 656 | 1.398 | 1.398 | 1.448 | 1.415 | 0.050 |
| 1064 | 1.391 | 1.391 | 1.440 | 1.408 | 0.048 |
| 1550 | 1.389 | 1.389 | 1.437 | 1.405 | 0.048 |
| 2500 | 1.388 | 1.388 | 1.436 | 1.404 | 0.048 |
| 5000 | 1.388 | 1.388 | 1.435 | 1.404 | 0.048 |

The Abbe number is (n₅₈₉ − 1)/(n₄₈₆ − n₆₅₆) = 0.4174/0.01034 = 40. Infrared phonons and excitons, which are missing, would both lower it.

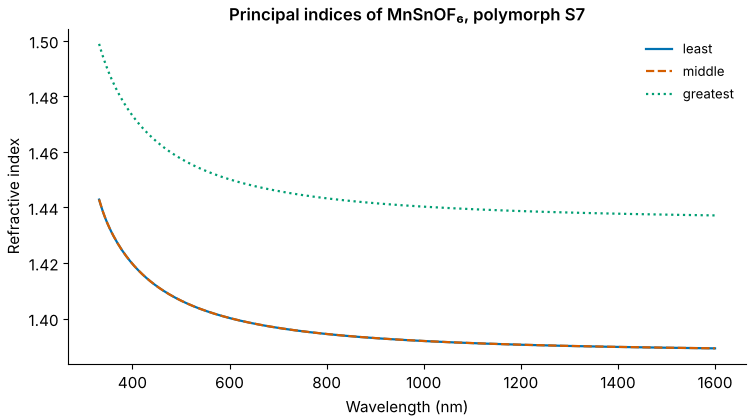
The three principal refractive indices where the crystal doesn't absorb by direct transitions, moved up by 1.62 eV to HSE06's gap. The lattice's part is left out.

Up to 2.88 eV the mean permittivity fits Sellmeier's form n² = 1.5748 + 0.3954 λ²/(λ² − 0.03134), with λ in µm, and misses by 2.8e-05 as a root mean square. From it come the group index, n − λ dn/dλ, and the dispersion of the group velocity, λ³/(2πc²) d²n/dλ². The lattice's part, which turns the dispersion negative in the infrared, is left out.

| Wavelength (nm) | Index | Group index | Dispersion (fs²/mm) |
| --- | --- | --- | --- |
| 486 | 1.425 | 1.474 | 151 |
| 589 | 1.418 | 1.448 | 107 |
| 656 | 1.415 | 1.438 | 91 |
| 1064 | 1.408 | 1.416 | 48 |
| 1550 | 1.406 | 1.409 | 32 |
| 2500 | 1.404 | 1.406 | 19 |

#### As a solar absorber

A film of thickness d with a mirror behind it absorbs the share 1 − exp(−2αd) of each energy in the standard spectrum AM1.5G (ASTM G173, 1000 W/m²), which gives its short-circuit current J. Its dark current is taken as the emission of a perfect absorber with its gap of 3.8325 eV, without spin–orbit coupling, at 300 K: J₀ = 2πq (kT)³ (x² + 2x + 2) exp(−x)/(h³c²) = 2.52e-58 mA/cm², with q the electron's charge and x the gap over kT. So a weak edge lowers the current, and isn't allowed to raise the open-circuit voltage, V = kT ln(J/J₀ + 1)/q. The efficiency is the greatest power on the diode's curve, J × V × the fill factor, over the sunlight's. All the sunlight above the gap would give 0.1 mA/cm² and 0.2%, which is Shockley and Queisser's limit. Defects, reflection and transport are left out.

| Thickness (nm) | J (mA/cm²) | Share of the light above the gap (%) | V (V) | Fill factor | Efficiency (%) |
| --- | --- | --- | --- | --- | --- |
| 50 | 0.00 | 1 | 3.234 | 0.954 | 0.0 |
| 100 | 0.00 | 2 | 3.252 | 0.954 | 0.0 |
| 200 | 0.00 | 3 | 3.269 | 0.954 | 0.0 |
| 500 | 0.00 | 8 | 3.292 | 0.954 | 0.0 |
| 1000 | 0.01 | 15 | 3.308 | 0.955 | 0.0 |
| 2000 | 0.02 | 27 | 3.322 | 0.955 | 0.1 |
| 5000 | 0.03 | 50 | 3.338 | 0.955 | 0.1 |

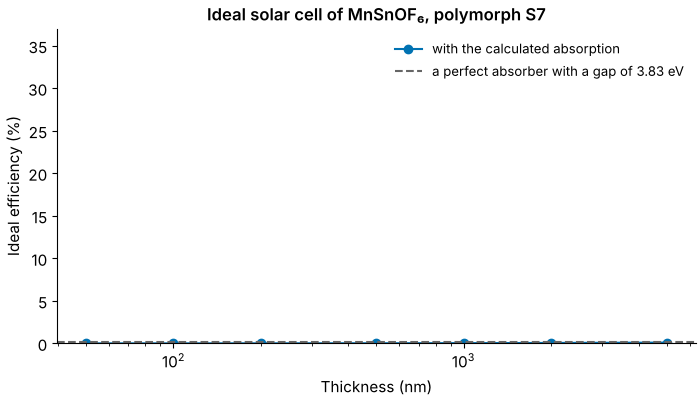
An ideal solar cell's efficiency against the film's thickness, with two passes of the light and a perfect absorber's dark current.

#### Error bars

Each value was found again from the coarser mesh's spectrum, and with the gap raised by its own error bar. Its error bar is the root of the sum of the two changes' squares. That covers the sampling of the Brillouin zone alone. The last column has each value with r²SCAN+rVV10+U's own gap, and so shows how much it hangs on the functional. Neither covers excitons, local fields or the lattice's motion.

|  | Finer mesh | Coarser mesh | Gap raised by its error bar | ± | With no shift |
| --- | --- | --- | --- | --- | --- |
| Mean electronic permittivity after the shift | 1.970 | 1.970 | 1.967 | 0.003 | 2.123 |
| Least principal permittivity | 1.926 | 1.926 | 1.922 | 0.003 | 2.069 |
| Greatest principal permittivity | 2.060 | 2.058 | 2.056 | 0.004 | 2.232 |
| Mean index at 589 nm | 1.4174 | 1.4171 | 1.4160 | 0.0015 | 1.4906 |
| Birefringence at 589 nm without local fields | 0.0500 | 0.0493 | 0.0498 | 0.0008 | 0.0602 |
| Abbe number | 40.4 | 40.8 | 41.0 | 0.8 | – |
| Energy at which absorption first reaches 1 per µm (eV) | 4.832 | 5.072 | 4.874 | 0.244 | 3.278 |
| Absorption 0.5 eV above the least direct gap (1/µm) | 0.25 | 0.19 | 0.26 | 0.07 | 0.16 |
| Absorption 1 eV above the least direct gap (1/µm) | 1.08 | 0.59 | 1.09 | 0.49 | 0.71 |
| Ideal solar efficiency of a 500 nm film (%) | 0.02 | 0.01 | 0.01 | 0.01 | 3.43 |
| Ideal solar efficiency of a 2 µm film (%) | 0.05 | 0.04 | 0.03 | 0.02 | 8.00 |
| Solar limit of a perfect absorber with the same gap (%) | 0.19 | 0.19 | 0.12 | 0.07 | 18.36 |
| Reflectance at 589 nm (%) | 2.98 | 2.98 | 2.97 | 0.02 | 3.88 |

The error bar of HSE06's gaps is the 0.0431 eV between its two meshes, and covers the mesh alone.

#### Limits

The shift rests on HSE06. Another hybrid can give another gap, which the error bars don't cover.

Local fields differ between the axes, so they can change the birefringence by far more than its error bar here. A self-consistent response to a field includes them, and this spectrum doesn't.

Gaussians at a few k-points give the absorption just above the edge as separate bumps, and what they spill under the least direct gap is cut from ε₂ but kept in ε₁. So the onset and any thin film's efficiency are rough.

Transitions within an open shell (d–d or f–f), which are weak but can set a crystal's colour, aren't described by independent electrons. Nor are the multiplets and the pull of a hole left in such a shell, so an edge that starts on one is rough.



Further known sources of error: the limited number of empty bands.

## Carrier masses of MnSnOF6 (S7)

The bands are VASP's, in r²SCAN, with a Hubbard U where the polymorph has one.

The values are those of state S7, which stands for the polymorph.

### The bands

The cell, in Å, is the one relaxed in r²SCAN+rVV10, with 36 atoms. Tensors below are in its Cartesian frame, directions in square brackets are the nearest short multiples of its vectors, within 8°, and k-points are fractions of its reciprocal vectors.

```
    5.7499    -5.7497     0.0013
    5.7499     5.7497     0.0012
   -0.0007     0.0000     8.1484
```

The density was found in r²SCAN+U without spin–orbit coupling, in VASP, with plane waves to 500 eV on a 3×3×3 mesh. rVV10, which serves the forces, is left out. U − J is 1.7 eV on Mn d, as fixed by matching HSE06's moment in this compound. The moments were started opposed, as in the lowest of the calculated orders that fit this cell, and the cell ended with 0.0 μB. That state is kept at every temperature.

VASP printed these iterations, with the energy, its change and the residuals:

```
       N       E                     dE             d eps       ncg     rms          rms(c)
DAV:   1     0.846415896165E+04    0.84642E+04   -0.10413E+05 19532   0.787E+03
DAV:   2     0.344021144110E+04   -0.50239E+04   -0.44610E+04 16364   0.209E+03
DAV:   3     0.737447999828E+03   -0.27028E+04   -0.25399E+04 18268   0.846E+02
DAV:   4    -0.164964367137E+03   -0.90241E+03   -0.83957E+03 20336   0.618E+02
DAV:   5    -0.398406864545E+03   -0.23344E+03   -0.21969E+03 20840   0.462E+02
DAV:   6    -0.462480571266E+03   -0.64074E+02   -0.61299E+02 21056   0.265E+02    0.702E+01
DAV:   7    -0.346502684416E+03    0.11598E+03   -0.26209E+02 20360   0.185E+02    0.426E+01
DAV:   8    -0.350670275472E+03   -0.41676E+01   -0.55071E+01 21056   0.904E+01    0.339E+01
DAV:   9    -0.348627681602E+03    0.20426E+01   -0.43186E+01 20664   0.958E+01    0.172E+01
DAV:  10    -0.350425711762E+03   -0.17980E+01   -0.13005E+01 20656   0.510E+01    0.125E+01
DAV:  11    -0.350859827772E+03   -0.43412E+00   -0.28121E+00 20720   0.208E+01    0.533E+00
DAV:  12    -0.350837551330E+03    0.22276E-01   -0.10735E+00 20336   0.168E+01    0.365E+00
DAV:  13    -0.350861512521E+03   -0.23961E-01   -0.28287E-01 21056   0.512E+00    0.199E+00
DAV:  14    -0.350870132581E+03   -0.86201E-02   -0.11865E-01 19696   0.604E+00    0.185E+00
DAV:  15    -0.350862673669E+03    0.74589E-02   -0.31601E-02 20344   0.306E+00    0.574E-01
DAV:  16    -0.350862885876E+03   -0.21221E-03   -0.14204E-02 20304   0.140E+00    0.277E-01
DAV:  17    -0.350863048847E+03   -0.16297E-03   -0.31590E-03 17048   0.726E-01    0.852E-02
DAV:  18    -0.350863595668E+03   -0.54682E-03   -0.57103E-04 10536   0.369E-01    0.125E-01
DAV:  19    -0.350863745281E+03   -0.14961E-03   -0.32529E-04 10424   0.161E-01    0.155E-02
DAV:  20    -0.350863803010E+03   -0.57729E-04   -0.10461E-04  8960   0.152E-01    0.311E-02
DAV:  21    -0.350863859893E+03   -0.56883E-04   -0.54956E-05  8760   0.100E-01    0.872E-03
DAV:  22    -0.350863905159E+03   -0.45266E-04   -0.35921E-05  8440   0.100E-01    0.500E-03
DAV:  23    -0.350863933988E+03   -0.28829E-04   -0.25938E-05  8288   0.765E-02    0.368E-03
DAV:  24    -0.350863935954E+03   -0.19659E-05   -0.21279E-05  8288   0.830E-02
   1 F= -.35086394E+03 E0= -.35086394E+03  d E =-.414149E-56  mag=    -0.0000
```

Transport needs the bands' slopes within a few kT of each edge, which a uniform mesh smooths over where a valley is narrow. So the levels were found on a 6×6×6 mesh. No band bends sharply enough near an edge to need a finer spacing there. The mesh has 112 distinct k-points. 14 valence and 6 conduction levels come within 1.2 eV of the edges, and BoltzTraP2 fitted each by a Fourier series that reaches 90 Å in real space. The density, the levels and the fit took 8644 s on 16 CPUs (AMD EPYC).

These are the levels in eV that VASP returned at those k-points, beginning with the nearest to either edge. V1 is the highest valence level and C1 the lowest conduction level.

| k | V3 | V2 | V1 | C1 | C2 | C3 |
| --- | --- | --- | --- | --- | --- | --- |
| (0.5, 0.5, 0.5) | 0.0438 | 0.0444 | 0.0444 | 2.6053 | 2.6053 | 2.6060 |
| (0, 0, 0) | 0.1331 | 0.3899 | 0.3899 | 2.6210 | 2.6210 | 2.6215 |
| (0, 0.167, 0) | 0.1377 | 0.3897 | 0.3897 | 2.6201 | 2.6201 | 2.6209 |
| (0, 0.333, 0) | 0.1478 | 0.3897 | 0.3897 | 2.6175 | 2.6175 | 2.6208 |
| (0, 0.5, 0) | 0.1530 | 0.3897 | 0.3897 | 2.6166 | 2.6166 | 2.6211 |
| (0.5, 0.333, 0.5) | 0.0413 | 0.0419 | 0.0419 | 2.6057 | 2.6057 | 2.6085 |
| (0.5, 0, 0.5) | 0.0354 | 0.0360 | 0.0360 | 2.6058 | 2.6058 | 2.6150 |
| (0.5, 0.167, 0.5) | 0.0368 | 0.0374 | 0.0374 | 2.6058 | 2.6058 | 2.6128 |
| (0.333, 0.5, 0.5) | 0.0418 | 0.0425 | 0.0425 | 2.6062 | 2.6062 | 2.6080 |
| (0, 0.5, 0.5) | 0.0382 | 0.0387 | 0.0387 | 2.6064 | 2.6064 | 2.6147 |
| (0.167, 0.5, 0.5) | 0.0392 | 0.0398 | 0.0398 | 2.6064 | 2.6064 | 2.6124 |
| (0.333, 0.333, 0.5) | 0.0391 | 0.0399 | 0.0399 | 2.6071 | 2.6071 | 2.6090 |
| (0.333, −0.333, 0.5) | 0.0393 | 0.0397 | 0.0397 | 2.6073 | 2.6073 | 2.6088 |
| (0.5, 0.5, 0.333) | 0.0426 | 0.0466 | 0.0466 | 2.6077 | 2.6077 | 2.6086 |
| (0.333, 0.167, 0.5) | 0.0348 | 0.0354 | 0.0354 | 2.6078 | 2.6078 | 2.6132 |
| (0.333, −0.167, 0.5) | 0.0348 | 0.0354 | 0.0354 | 2.6079 | 2.6079 | 2.6131 |
| (0.5, 0.333, 0.333) | 0.0401 | 0.0434 | 0.0434 | 2.6079 | 2.6079 | 2.6107 |
| (0.5, 0.333, −0.333) | 0.0401 | 0.0433 | 0.0433 | 2.6079 | 2.6079 | 2.6108 |
| (0.333, 0, 0.5) | 0.0332 | 0.0338 | 0.0338 | 2.6081 | 2.6082 | 2.6152 |
| (0.5, 0, 0.333) | 0.0336 | 0.0345 | 0.0345 | 2.6082 | 2.6082 | 2.6168 |
| (0.5, 0.167, 0.333) | 0.0359 | 0.0371 | 0.0371 | 2.6082 | 2.6082 | 2.6149 |
| (0.5, 0.167, −0.333) | 0.0360 | 0.0370 | 0.0370 | 2.6082 | 2.6082 | 2.6149 |
| (0.167, 0.333, 0.5) | 0.0362 | 0.0369 | 0.0369 | 2.6083 | 2.6083 | 2.6128 |
| (0.333, 0.5, 0.333) | 0.0732 | 0.1251 | 0.1251 | 2.6083 | 2.6083 | 2.6101 |
| (0.167, −0.333, 0.5) | 0.0364 | 0.0368 | 0.0368 | 2.6084 | 2.6084 | 2.6127 |
| (0.167, 0.5, 0.333) | 0.0924 | 0.1879 | 0.1879 | 2.6085 | 2.6085 | 2.6142 |
| (0, 0.333, 0.5) | 0.0350 | 0.0356 | 0.0356 | 2.6086 | 2.6086 | 2.6148 |
| (0, 0.5, 0.333) | 0.0988 | 0.2096 | 0.2096 | 2.6087 | 2.6087 | 2.6162 |
| (0.333, 0.5, −0.333) | 0.0733 | 0.1254 | 0.1254 | 2.6087 | 2.6087 | 2.6101 |
| (0.167, 0.5, −0.333) | 0.0925 | 0.1880 | 0.1880 | 2.6089 | 2.6089 | 2.6143 |
| (0.333, 0.333, 0.333) | 0.0698 | 0.1252 | 0.1252 | 2.6095 | 2.6095 | 2.6111 |
| (0.333, 0.333, −0.333) | 0.0698 | 0.1256 | 0.1256 | 2.6096 | 2.6096 | 2.6114 |
| (0.333, −0.333, 0.333) | 0.0698 | 0.1252 | 0.1252 | 2.6097 | 2.6097 | 2.6109 |
| (0.333, −0.333, −0.333) | 0.0698 | 0.1256 | 0.1256 | 2.6098 | 2.6098 | 2.6113 |
| (0.333, 0.167, −0.333) | 0.0634 | 0.1257 | 0.1257 | 2.6101 | 2.6101 | 2.6152 |
| (0.333, 0.167, 0.333) | 0.0634 | 0.1253 | 0.1253 | 2.6102 | 2.6102 | 2.6148 |
| (0.333, −0.167, 0.333) | 0.0634 | 0.1253 | 0.1253 | 2.6102 | 2.6102 | 2.6147 |
| (0.333, −0.167, −0.333) | 0.0634 | 0.1257 | 0.1257 | 2.6102 | 2.6102 | 2.6152 |
| (0.333, 0, −0.333) | 0.0601 | 0.1258 | 0.1258 | 2.6103 | 2.6103 | 2.6171 |
| (0.167, 0.333, 0.333) | 0.0888 | 0.1875 | 0.1875 | 2.6104 | 2.6104 | 2.6145 |
| (0.333, 0, 0.333) | 0.0601 | 0.1254 | 0.1254 | 2.6104 | 2.6104 | 2.6166 |
| (0.167, −0.333, 0.333) | 0.0888 | 0.1875 | 0.1875 | 2.6105 | 2.6105 | 2.6144 |
| (0, 0.333, 0.333) | 0.0951 | 0.2089 | 0.2089 | 2.6108 | 2.6108 | 2.6164 |
| (0, 0.333, −0.333) | 0.0951 | 0.2089 | 0.2089 | 2.6108 | 2.6108 | 2.6163 |
| (0.167, 0.333, −0.333) | 0.0888 | 0.1877 | 0.1877 | 2.6108 | 2.6108 | 2.6145 |
| (0.167, −0.333, −0.333) | 0.0888 | 0.1877 | 0.1877 | 2.6109 | 2.6109 | 2.6144 |
| (0.167, 0.167, 0.5) | 0.0320 | 0.0329 | 0.0329 | 2.6123 | 2.6123 | 2.6140 |
| (0.167, −0.167, 0.5) | 0.0323 | 0.0326 | 0.0326 | 2.6125 | 2.6125 | 2.6137 |
| (0.167, 0, 0.5) | 0.0306 | 0.0312 | 0.0312 | 2.6128 | 2.6128 | 2.6153 |
| (0.5, 0.5, 0.167) | 0.0426 | 0.0475 | 0.0475 | 2.6128 | 2.6128 | 2.6139 |
| (0.5, 0.333, 0.167) | 0.0388 | 0.0439 | 0.0439 | 2.6130 | 2.6130 | 2.6156 |
| (0.5, 0.333, −0.167) | 0.0388 | 0.0439 | 0.0439 | 2.6130 | 2.6130 | 2.6156 |
| (0, 0.167, 0.5) | 0.0307 | 0.0313 | 0.0313 | 2.6132 | 2.6132 | 2.6149 |
| (0.5, 0.167, 0.167) | 0.0316 | 0.0372 | 0.0372 | 2.6133 | 2.6133 | 2.6188 |
| (0.5, 0.167, −0.167) | 0.0316 | 0.0371 | 0.0371 | 2.6133 | 2.6133 | 2.6189 |
| (0.333, 0.5, 0.167) | 0.0938 | 0.1901 | 0.1901 | 2.6134 | 2.6134 | 2.6148 |
| (0.5, 0, 0.167) | 0.0284 | 0.0338 | 0.0338 | 2.6134 | 2.6134 | 2.6201 |
| (0.167, 0.5, 0.167) | 0.1278 | 0.3026 | 0.3026 | 2.6135 | 2.6135 | 2.6178 |
| (0, 0.5, 0.167) | 0.1391 | 0.3422 | 0.3422 | 2.6137 | 2.6137 | 2.6191 |
| (0.167, 0.167, 0.333) | 0.0819 | 0.1869 | 0.1869 | 2.6137 | 2.6137 | 2.6154 |
| (0.333, 0.5, −0.167) | 0.0938 | 0.1903 | 0.1903 | 2.6137 | 2.6138 | 2.6148 |
| (0.167, 0.167, −0.333) | 0.0818 | 0.1871 | 0.1871 | 2.6139 | 2.6139 | 2.6157 |
| (0.167, 0.5, −0.167) | 0.1278 | 0.3028 | 0.3028 | 2.6139 | 2.6139 | 2.6179 |
| (0.167, −0.167, 0.333) | 0.0819 | 0.1869 | 0.1869 | 2.6140 | 2.6140 | 2.6152 |
| (0.167, −0.167, −0.333) | 0.0818 | 0.1871 | 0.1871 | 2.6141 | 2.6141 | 2.6155 |
| (0.333, 0.333, 0.167) | 0.0898 | 0.1898 | 0.1898 | 2.6142 | 2.6142 | 2.6157 |
| (0.333, 0.333, −0.167) | 0.0897 | 0.1900 | 0.1900 | 2.6143 | 2.6143 | 2.6161 |
| (0.333, −0.333, 0.167) | 0.0898 | 0.1898 | 0.1898 | 2.6143 | 2.6143 | 2.6156 |
| (0.167, 0, 0.333) | 0.0784 | 0.1865 | 0.1865 | 2.6144 | 2.6144 | 2.6166 |
| (0.167, 0, −0.333) | 0.0784 | 0.1868 | 0.1868 | 2.6144 | 2.6144 | 2.6171 |
| (0.333, −0.333, −0.167) | 0.0898 | 0.1900 | 0.1900 | 2.6144 | 2.6144 | 2.6159 |
| (0.333, 0, 0.167) | 0.0781 | 0.1888 | 0.1888 | 2.6147 | 2.6147 | 2.6198 |
| (0, 0.167, 0.333) | 0.0880 | 0.2074 | 0.2074 | 2.6148 | 2.6148 | 2.6165 |
| (0, 0.167, −0.333) | 0.0880 | 0.2074 | 0.2074 | 2.6148 | 2.6148 | 2.6165 |
| (0.333, 0, −0.167) | 0.0780 | 0.1891 | 0.1891 | 2.6148 | 2.6148 | 2.6203 |
| (0.333, 0.167, 0.167) | 0.0820 | 0.1892 | 0.1892 | 2.6148 | 2.6148 | 2.6185 |
| (0.333, 0.167, −0.167) | 0.0820 | 0.1894 | 0.1894 | 2.6148 | 2.6148 | 2.6190 |
| (0.333, −0.167, 0.167) | 0.0820 | 0.1892 | 0.1892 | 2.6148 | 2.6148 | 2.6184 |
| (0.333, −0.167, −0.167) | 0.0820 | 0.1894 | 0.1894 | 2.6148 | 2.6149 | 2.6189 |
| (0.167, 0.333, 0.167) | 0.1232 | 0.3025 | 0.3025 | 2.6150 | 2.6150 | 2.6179 |
| (0, 0.333, 0.167) | 0.1343 | 0.3422 | 0.3422 | 2.6151 | 2.6151 | 2.6192 |
| (0, 0.333, −0.167) | 0.1343 | 0.3422 | 0.3422 | 2.6151 | 2.6151 | 2.6192 |
| (0.167, −0.333, 0.167) | 0.1232 | 0.3025 | 0.3025 | 2.6151 | 2.6151 | 2.6178 |
| (0.167, 0.333, −0.167) | 0.1232 | 0.3027 | 0.3027 | 2.6154 | 2.6154 | 2.6180 |
| (0.167, −0.333, −0.167) | 0.1232 | 0.3027 | 0.3027 | 2.6154 | 2.6154 | 2.6179 |
| (0.5, 0.333, 0) | 0.0379 | 0.0437 | 0.0437 | 2.6154 | 2.6154 | 2.6178 |
| (0.5, 0.5, 0) | 0.0425 | 0.0475 | 0.0475 | 2.6154 | 2.6154 | 2.6166 |
| (0, 0, 0.5) | 0.0296 | 0.0302 | 0.0302 | 2.6155 | 2.6155 | 2.6159 |
| (0.333, 0.5, 0) | 0.1007 | 0.2128 | 0.2128 | 2.6159 | 2.6159 | 2.6170 |
| (0.5, 0.167, 0) | 0.0291 | 0.0368 | 0.0368 | 2.6159 | 2.6159 | 2.6205 |
| (0.167, 0.5, 0) | 0.1397 | 0.3431 | 0.3431 | 2.6163 | 2.6163 | 2.6194 |
| (0.5, 0, 0) | 0.0253 | 0.0336 | 0.0336 | 2.6164 | 2.6164 | 2.6222 |
| (0, 0, 0.333) | 0.0846 | 0.2068 | 0.2068 | 2.6165 | 2.6165 | 2.6170 |
| (0.333, 0.333, 0) | 0.0965 | 0.2120 | 0.2120 | 2.6165 | 2.6165 | 2.6181 |
| (0.333, −0.333, 0) | 0.0965 | 0.2120 | 0.2120 | 2.6166 | 2.6166 | 2.6180 |
| (0.333, 0.167, 0) | 0.0881 | 0.2108 | 0.2108 | 2.6170 | 2.6170 | 2.6204 |
| (0.333, −0.167, 0) | 0.0881 | 0.2108 | 0.2108 | 2.6170 | 2.6170 | 2.6204 |
| (0.167, 0.167, 0.167) | 0.1142 | 0.3026 | 0.3026 | 2.6171 | 2.6171 | 2.6186 |
| (0.333, 0, 0) | 0.0842 | 0.2103 | 0.2103 | 2.6172 | 2.6172 | 2.6218 |
| (0.167, 0.167, −0.167) | 0.1142 | 0.3027 | 0.3027 | 2.6173 | 2.6173 | 2.6190 |
| (0.167, 0.333, 0) | 0.1347 | 0.3431 | 0.3431 | 2.6173 | 2.6173 | 2.6196 |
| (0.167, −0.167, 0.167) | 0.1142 | 0.3026 | 0.3026 | 2.6173 | 2.6173 | 2.6184 |
| (0.167, −0.333, 0) | 0.1347 | 0.3431 | 0.3431 | 2.6174 | 2.6174 | 2.6195 |
| (0.167, −0.167, −0.167) | 0.1142 | 0.3027 | 0.3027 | 2.6175 | 2.6175 | 2.6188 |
| (0.167, 0, 0.167) | 0.1100 | 0.3026 | 0.3026 | 2.6177 | 2.6177 | 2.6198 |
| (0.167, 0, −0.167) | 0.1099 | 0.3028 | 0.3028 | 2.6179 | 2.6179 | 2.6203 |
| (0, 0.167, 0.167) | 0.1250 | 0.3423 | 0.3423 | 2.6182 | 2.6182 | 2.6196 |
| (0, 0.167, −0.167) | 0.1250 | 0.3423 | 0.3423 | 2.6182 | 2.6182 | 2.6195 |
| (0.167, 0.167, 0) | 0.1251 | 0.3432 | 0.3432 | 2.6192 | 2.6192 | 2.6205 |
| (0.167, −0.167, 0) | 0.1251 | 0.3432 | 0.3432 | 2.6193 | 2.6193 | 2.6203 |
| (0, 0, 0.167) | 0.1207 | 0.3423 | 0.3423 | 2.6194 | 2.6194 | 2.6199 |
| (0.167, 0, 0) | 0.1205 | 0.3432 | 0.3432 | 2.6197 | 2.6197 | 2.6215 |

BoltzTraP2 returned 0.3899 eV for the valence band's top and 2.6053 eV for the conduction band's bottom. Their difference is a gap of 2.215 eV, against 1.596 eV in the run that relaxed the cell, which had rVV10 and other settings, and no Hubbard term. The gap is left as it is, with no hybrid's correction.

A series can swing between its points, so 40 further k-points beside the edges were calculated and kept out of the fit:

| k | V1 calculated | V1 fitted | C1 calculated | C1 fitted |
| --- | --- | --- | --- | --- |
| (0.012, −0.005, 0.007) | 0.3895 | 0.3894 | 2.6210 | 2.6210 |
| (0.009, 0.026, −0.019) | 0.3890 | 0.3887 | 2.6209 | 2.6210 |
| (−0.032, 0.016, 0.047) | 0.3842 | 0.3824 | 2.6207 | 2.6208 |
| (−0.059, 0.068, −0.038) | 0.3814 | 0.3787 | 2.6204 | 2.6206 |
| (0.012, 0.162, 0.007) | 0.3893 | 0.3892 | 2.6201 | 2.6201 |
| (0.009, 0.193, −0.019) | 0.3889 | 0.3885 | 2.6196 | 2.6197 |
| (−0.032, 0.183, 0.047) | 0.3842 | 0.3822 | 2.6197 | 2.6197 |
| (−0.059, 0.235, −0.038) | 0.3814 | 0.3787 | 2.6189 | 2.6189 |
| (0.012, 0.329, 0.007) | 0.3894 | 0.3892 | 2.6175 | 2.6176 |
| (0.009, 0.359, −0.019) | 0.3889 | 0.3885 | 2.6170 | 2.6172 |
| (−0.032, 0.349, 0.047) | 0.3841 | 0.3823 | 2.6170 | 2.6171 |
| (−0.059, 0.401, −0.038) | 0.3813 | 0.3787 | 2.6165 | 2.6166 |
| (0.012, 0.495, 0.007) | 0.3893 | 0.3892 | 2.6165 | 2.6166 |
| (0.009, −0.474, −0.019) | 0.3889 | 0.3885 | 2.6164 | 2.6166 |
| (−0.032, −0.484, 0.047) | 0.3841 | 0.3823 | 2.6162 | 2.6163 |
| (−0.059, −0.432, −0.038) | 0.3813 | 0.3787 | 2.6164 | 2.6164 |
| (0.012, 0.495, −0.493) | 0.0409 | 0.0392 | 2.6064 | 2.6064 |
| (0.009, −0.474, 0.481) | 0.0477 | 0.0421 | 2.6065 | 2.6065 |
| (−0.032, −0.484, −0.453) | 0.0795 | 0.0586 | 2.6065 | 2.6066 |
| (−0.059, −0.432, 0.462) | 0.0683 | 0.0518 | 2.6068 | 2.6069 |
| (0.178, −0.005, 0.007) | 0.3364 | 0.3377 | 2.6195 | 2.6195 |
| (0.175, 0.026, −0.019) | 0.3378 | 0.3387 | 2.6195 | 2.6195 |
| (0.135, 0.016, 0.047) | 0.3557 | 0.3524 | 2.6198 | 2.6199 |
| (0.108, 0.068, −0.038) | 0.3678 | 0.3641 | 2.6200 | 2.6202 |
| (−0.488, −0.005, −0.493) | 0.0361 | 0.0359 | 2.6059 | 2.6058 |
| (−0.491, 0.026, 0.481) | 0.0364 | 0.0356 | 2.6059 | 2.6058 |
| (0.468, 0.016, −0.453) | 0.0408 | 0.0355 | 2.6061 | 2.6061 |
| (0.441, 0.068, 0.462) | 0.0429 | 0.0357 | 2.6062 | 2.6062 |
| (−0.488, 0.162, −0.493) | 0.0373 | 0.0372 | 2.6058 | 2.6058 |
| (−0.491, 0.193, 0.481) | 0.0380 | 0.0377 | 2.6058 | 2.6058 |
| (0.468, 0.183, −0.453) | 0.0409 | 0.0374 | 2.6060 | 2.6061 |
| (0.441, 0.235, 0.462) | 0.0430 | 0.0388 | 2.6061 | 2.6062 |
| (−0.488, 0.329, −0.493) | 0.0417 | 0.0417 | 2.6057 | 2.6057 |
| (−0.491, 0.359, 0.481) | 0.0427 | 0.0423 | 2.6057 | 2.6057 |
| (0.468, 0.349, −0.453) | 0.0438 | 0.0422 | 2.6059 | 2.6059 |
| (0.441, 0.401, 0.462) | 0.0456 | 0.0433 | 2.6060 | 2.6058 |
| (−0.488, 0.495, −0.493) | 0.0445 | 0.0443 | 2.6053 | 2.6053 |
| (−0.491, −0.474, 0.481) | 0.0445 | 0.0441 | 2.6053 | 2.6054 |
| (0.468, −0.484, −0.453) | 0.0460 | 0.0444 | 2.6056 | 2.6056 |
| (0.441, −0.432, 0.462) | 0.0462 | 0.0438 | 2.6060 | 2.6057 |

Over all the bands, weighted by how near each level is to its edge, the root mean square miss is 1.3 meV. The series doesn't overshoot the calculated edges.

### Valleys and band edges

A valley is a minimum of a band's distance from the gap. Minima with a barrier of under 15 meV between them count as one valley, which is placed at a point of symmetry if it holds one, and its depth is that of its lowest point. These lie within 0.3 eV of their edge. Copies are those that symmetry makes, less any that are joined in that way, and more copies or bands hold more carriers at the same energy. Each band here holds one electron to a cell, since the two spins are counted apart.

| Carriers | k | Depth (eV) | Copies | Bands |
| --- | --- | --- | --- | --- |
| holes | (0, 0, 0) | 0.000 | 1 | 2 |
| holes | (0, 0.5, 0) | 0.237 | 1 | 2 |
| electrons | (0.5, 0.5, 0.5) | 0.000 | 1 | 4 |

The highest valence band is 0.36 eV wide among the calculated points, and the lowest conduction band 0.02 eV.

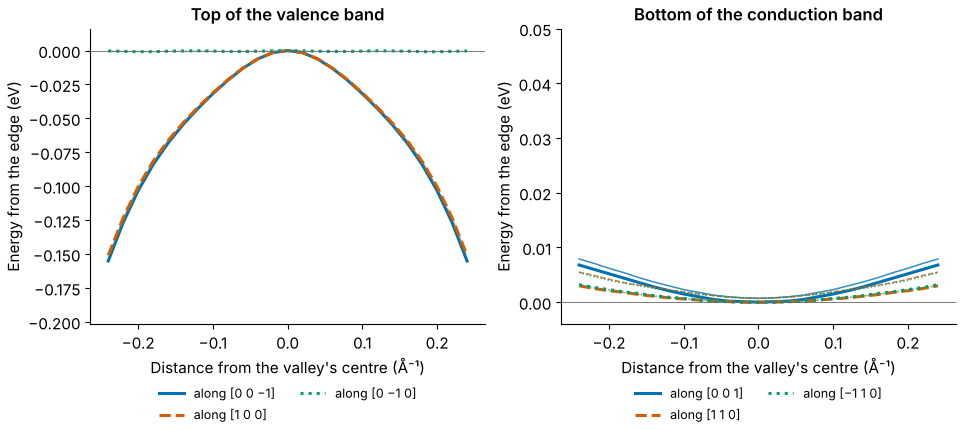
The interpolated bands of MnSnOF6 (S7) near each edge, in r²SCAN+U, along the three principal axes of that side's conductivity. Thick lines are the band at the edge, and thin ones any of the next three that come into view. The two panels have their own scales.

The band at the holes' edge, in eV from that edge, through k = (0, 0, 0):

| Distance (Å⁻¹) | Along [0 0 −1] | Along [1 0 0] | Along [0 −1 0] |
| --- | --- | --- | --- |
| −0.24 | −0.1551 | −0.1510 | −0.0003 |
| −0.22 | −0.1268 | −0.1233 | −0.0006 |
| −0.20 | −0.1033 | −0.1004 | −0.0009 |
| −0.18 | −0.0841 | −0.0817 | −0.0008 |
| −0.16 | −0.0682 | −0.0664 | −0.0005 |
| −0.14 | −0.0546 | −0.0534 | −0.0003 |
| −0.12 | −0.0427 | −0.0418 | −0.0002 |
| −0.10 | −0.0318 | −0.0312 | −0.0004 |
| −0.08 | −0.0219 | −0.0215 | −0.0007 |
| −0.06 | −0.0132 | −0.0130 | −0.0007 |
| −0.04 | −0.0062 | −0.0061 | −0.0005 |
| −0.02 | −0.0016 | −0.0016 | −0.0002 |
| 0.00 | 0.0000 | 0.0000 | 0.0000 |
| 0.02 | −0.0016 | −0.0016 | −0.0002 |
| 0.04 | −0.0062 | −0.0061 | −0.0005 |
| 0.06 | −0.0132 | −0.0130 | −0.0007 |
| 0.08 | −0.0219 | −0.0215 | −0.0007 |
| 0.10 | −0.0318 | −0.0312 | −0.0004 |
| 0.12 | −0.0427 | −0.0418 | −0.0002 |
| 0.14 | −0.0546 | −0.0534 | −0.0003 |
| 0.16 | −0.0682 | −0.0664 | −0.0005 |
| 0.18 | −0.0841 | −0.0817 | −0.0008 |
| 0.20 | −0.1033 | −0.1004 | −0.0009 |
| 0.22 | −0.1268 | −0.1233 | −0.0006 |
| 0.24 | −0.1551 | −0.1510 | −0.0003 |

Its rise is its mean move away from the gap at ±0.04 Å⁻¹, and a parabola has m/mₑ = 3.81 eV Å² × k² over that rise. These masses are the fitted series' at this one point, and the next section's average over all the warm carriers. A rise that is smaller than the fit's miss of 1.3 meV gives only a rough one.

| Along | Rise (meV) | Mass (mₑ) |
| --- | --- | --- |
| [0 0 −1] | 6.20 | 0.98 |
| [1 0 0] | 6.10 | 1.0 |
| [0 −1 0] | 0.50 | 12 |

The band at the electrons' edge, in eV from that edge, through k = (0.5, 0.5, 0.5):

| Distance (Å⁻¹) | Along [0 0 1] | Along [1 1 0] | Along [−1 1 0] |
| --- | --- | --- | --- |
| −0.24 | 0.0068 | 0.0030 | 0.0032 |
| −0.22 | 0.0060 | 0.0025 | 0.0027 |
| −0.20 | 0.0052 | 0.0021 | 0.0023 |
| −0.18 | 0.0044 | 0.0018 | 0.0019 |
| −0.16 | 0.0036 | 0.0014 | 0.0016 |
| −0.14 | 0.0028 | 0.0011 | 0.0012 |
| −0.12 | 0.0021 | 0.0008 | 0.0009 |
| −0.10 | 0.0015 | 0.0006 | 0.0007 |
| −0.08 | 0.0010 | 0.0004 | 0.0004 |
| −0.06 | 0.0005 | 0.0002 | 0.0002 |
| −0.04 | 0.0002 | 0.0001 | 0.0001 |
| −0.02 | 0.0001 | 0.0000 | 0.0000 |
| 0.00 | 0.0000 | 0.0000 | 0.0000 |
| 0.02 | 0.0001 | 0.0000 | 0.0000 |
| 0.04 | 0.0002 | 0.0001 | 0.0001 |
| 0.06 | 0.0005 | 0.0002 | 0.0002 |
| 0.08 | 0.0010 | 0.0004 | 0.0004 |
| 0.10 | 0.0015 | 0.0006 | 0.0007 |
| 0.12 | 0.0021 | 0.0008 | 0.0009 |
| 0.14 | 0.0028 | 0.0011 | 0.0012 |
| 0.16 | 0.0036 | 0.0014 | 0.0016 |
| 0.18 | 0.0044 | 0.0018 | 0.0019 |
| 0.20 | 0.0052 | 0.0021 | 0.0023 |
| 0.22 | 0.0060 | 0.0025 | 0.0027 |
| 0.24 | 0.0068 | 0.0030 | 0.0032 |

Its rises and masses are found in the same way.

| Along | Rise (meV) | Mass (mₑ) |
| --- | --- | --- |
| [0 0 1] | 0.20 | flat |
| [1 1 0] | 0.10 | flat |
| [−1 1 0] | 0.10 | flat |

### Effective masses

The mass that counts for conduction averages over every valley and band that the carriers occupy. With one time τ between collisions, σ = ne²τ/m, so the calculated σ/τ and n give the tensor 1/m without any knowledge of τ.

For holes at 300 K, BoltzTraP2 returned these densities and conductivities, with σ/τ in 10¹⁶ S/(m s):

| Fermi level into the band (eV) | Holes per cm³ | xx | xy | xz | yy | yz | zz |
| --- | --- | --- | --- | --- | --- | --- | --- |
| −0.250 | 1.06×10¹⁶ | 0.0100 | −0.0099 | 0.0000 | 0.0100 | 0.0000 | 0.0204 |
| −0.230 | 2.29×10¹⁶ | 0.0216 | −0.0216 | 0.0000 | 0.0216 | 0.0000 | 0.0442 |
| −0.210 | 4.97×10¹⁶ | 0.0467 | −0.0467 | 0.0001 | 0.0467 | −0.0001 | 0.0957 |
| −0.190 | 1.08×10¹⁷ | 0.1013 | −0.1013 | 0.0002 | 0.1013 | −0.0002 | 0.2074 |
| −0.170 | 2.33×10¹⁷ | 0.2195 | −0.2194 | 0.0004 | 0.2195 | −0.0004 | 0.4494 |
| −0.150 | 5.05×10¹⁷ | 0.4755 | −0.4753 | 0.0008 | 0.4755 | −0.0009 | 0.9733 |
| −0.130 | 1.09×10¹⁸ | 1.0289 | −1.0285 | 0.0017 | 1.0288 | −0.0019 | 2.1061 |
| −0.110 | 2.36×10¹⁸ | 2.2218 | −2.2209 | 0.0037 | 2.2217 | −0.0041 | 4.5479 |
| −0.090 | 5.08×10¹⁸ | 4.7771 | −4.7752 | 0.0079 | 4.7768 | −0.0088 | 9.7783 |
| −0.070 | 1.09×10¹⁹ | 10.1780 | −10.1739 | 0.0170 | 10.1773 | −0.0187 | 20.8332 |
| −0.050 | 2.28×10¹⁹ | 21.2874 | −21.2791 | 0.0356 | 21.2860 | −0.0393 | 43.5718 |
| −0.030 | 4.64×10¹⁹ | 42.9861 | −42.9706 | 0.0721 | 42.9833 | −0.0797 | 87.9797 |
| −0.010 | 8.96×10¹⁹ | 81.8143 | −81.7873 | 0.1380 | 81.8090 | −0.1524 | 167.4200 |

Between those rows, the 1.0×10¹⁷ holes per cm³ of a net doping of 10¹⁷ have this σ/τ, in the same unit:

```
    0.0941    -0.0941     0.0002
   -0.0941     0.0941    -0.0002
    0.0002    -0.0002     0.1926
```

Dividing by ne²/mₑ = 0.2818, also in that unit, gives 1/m in 1/mₑ:

```
    0.334    -0.334     0.001
   -0.334     0.334    -0.001
    0.001    -0.001     0.684
```

Its principal masses are 1.5 along [0 0 1], 1.5 along [1 0 0] and over 30 along [0 1 0]. The conductivity mass of grains side by side is their harmonic mean, 2.22 mₑ. The Fermi level lies 0.192 eV from the edge, inside the gap, where one parabolic band of free electrons would hold 1.50×10¹⁶ per cm³. The density-of-states mass is therefore (1.00×10¹⁷/1.50×10¹⁶)^(2/3) = 3.54 mₑ.

With four different tenths of the k-points left out of the fit, though never the two at the edges, the conductivity mass is 2.208, 2.213, 2.223 and 2.271. Its largest change, 0.051 mₑ, is taken as the error from the sampling.

For electrons at 300 K, BoltzTraP2 returned these densities and conductivities, with σ/τ in 10¹⁶ S/(m s):

| Fermi level into the band (eV) | Electrons per cm³ | xx | xy | xz | yy | yz | zz |
| --- | --- | --- | --- | --- | --- | --- | --- |
| −0.335 | 1.22×10¹⁶ | 0.0000 | 0.0000 | 0.0000 | 0.0000 | 0.0000 | 0.0001 |
| −0.315 | 2.64×10¹⁶ | 0.0001 | 0.0000 | 0.0000 | 0.0001 | 0.0000 | 0.0002 |
| −0.295 | 5.72×10¹⁶ | 0.0002 | 0.0000 | 0.0000 | 0.0002 | 0.0000 | 0.0005 |
| −0.275 | 1.24×10¹⁷ | 0.0004 | 0.0000 | 0.0000 | 0.0003 | 0.0000 | 0.0010 |
| −0.255 | 2.69×10¹⁷ | 0.0008 | 0.0000 | 0.0000 | 0.0007 | 0.0000 | 0.0022 |
| −0.235 | 5.83×10¹⁷ | 0.0016 | 0.0000 | 0.0000 | 0.0016 | 0.0000 | 0.0048 |
| −0.215 | 1.26×10¹⁸ | 0.0036 | 0.0000 | 0.0000 | 0.0034 | 0.0000 | 0.0104 |
| −0.195 | 2.74×10¹⁸ | 0.0077 | 0.0000 | −0.0001 | 0.0073 | 0.0001 | 0.0226 |
| −0.175 | 5.93×10¹⁸ | 0.0168 | 0.0000 | −0.0001 | 0.0158 | 0.0001 | 0.0490 |
| −0.155 | 1.28×10¹⁹ | 0.0363 | −0.0001 | −0.0003 | 0.0341 | 0.0003 | 0.1060 |
| −0.135 | 2.78×10¹⁹ | 0.0783 | −0.0001 | −0.0006 | 0.0736 | 0.0006 | 0.2288 |
| −0.115 | 6.00×10¹⁹ | 0.1681 | −0.0003 | −0.0014 | 0.1581 | 0.0013 | 0.4914 |

Between those rows, the 1.0×10¹⁷ electrons per cm³ of a net doping of 10¹⁷ have this σ/τ, in the same unit:

```
    0.000283    -0.000001    -0.000002
   -0.000001     0.000266     0.000002
   -0.000002     0.000002     0.000827
```

Dividing by ne²/mₑ = 0.2818, also in that unit, gives 1/m in 1/mₑ:

```
    0.00100     0.00000    -0.00001
    0.00000     0.00094     0.00001
   -0.00001     0.00001     0.00293
```

Its principal masses are over 30 along [0 0 1], over 30 along [1 1 0] and over 30 along [−1 1 0]. The conductivity mass of grains side by side is their harmonic mean, 614 mₑ, which says only that the band is flat and its carriers are localised. The Fermi level lies 0.281 eV from the edge, inside the gap, where one parabolic band of free electrons would hold 4.78×10¹⁴ per cm³. The density-of-states mass is therefore (1.00×10¹⁷/4.78×10¹⁴)^(2/3) = 35.2 mₑ.

With four different tenths of the k-points left out of the fit, though never the two at the edges, the conductivity mass is 614.7, 611.0, 616.6 and 616.0. Its largest change, 3.5 mₑ, is taken as the error from the sampling. BoltzTraP2's four fits and sums, for both carriers, took 10 s on 4 CPUs (AMD EPYC).

Hotter carriers reach further from the edge, where a band is no longer a parabola and other valleys begin:

| Carriers | T (K) | Lightest | Middle | Heaviest | Conductivity mass | Density-of-states mass |
| --- | --- | --- | --- | --- | --- | --- |
| holes | 300 | 1.46 | 1.50 | over 30 | 2.22 | 3.54 |
| holes | 600 | 1.60 | 1.64 | over 30 | 2.43 | 3.11 |
| holes | 900 | 1.89 | 1.93 | over 30 | 2.87 | 3.06 |
| electrons | 300 | over 30 | over 30 | over 30 | over 30 | over 30 |
| electrons | 600 | over 30 | over 30 | over 30 | over 30 | 19.7 |
| electrons | 900 | over 30 | over 30 | over 30 | over 30 | 13.7 |

### The undoped crystal

A band holds carriers as N = 2(m kT/2πħ²)^(3/2) levels at its edge would, with m the density-of-states mass above. Heat then excites nᵢ = √(N_c N_v) exp(−E_g/2kT) of each kind. The gap is 2.215 eV, as these bands have it, and is kept at its value for atoms at rest.

| T (K) | N_c (per cm³) | N_v (per cm³) | E_g/2kT | nᵢ (per cm³) | Fermi level above the valence top (eV) |
| --- | --- | --- | --- | --- | --- |
| 300 | 5.25×10²¹ | 1.67×10²⁰ | 42.85 | 231 | 1.063 |
| 600 | 6.22×10²¹ | 3.89×10²⁰ | 21.42 | 7.72×10¹¹ | 1.036 |
| 900 | 6.60×10²¹ | 6.98×10²⁰ | 14.28 | 1.35×10¹⁵ | 1.021 |

### The Hall effect

With one kind of carrier alone, a Hall measurement gives n/r in place of the carriers' density n. With one time between collisions, the factor r is 1 for a single parabolic band, and departs from it where bands are warped or where light and heavy carriers conduct together. The sums were taken on a mesh of 63×63×63. For each carrier, S is the sum of v²(−∂f/∂E) along an axis, in 1/mₑ, and A is that of the slopes times the band's curvature in the plane of two axes, in 1/mₑ². For a field along axis 3, r₃ = A₁₂/(S₁S₂), and likewise for the others. None is given where the carriers would have to move along an axis with a mass over 3, since they would hop. A time that changes with energy would raise r. The fit and these sums took 24 s on 16 CPUs (AMD EPYC).

For holes, axes 1, 2 and 3 lie along [0 0 −1], [1 0 0] and [0 −1 0].

| T (K) | Per cm³ | S₁ | S₂ | S₃ | A₂₃ | A₁₃ | A₁₂ | r₃ |
| --- | --- | --- | --- | --- | --- | --- | --- | --- |
| 300 | 10¹⁷ | 0.6839 | 0.6674 | 1.277×10⁻⁴ | 1.013×10⁻⁴ | 1.027×10⁻⁴ | 0.4607 | 1.01 |
| 300 | 10¹⁹ | 0.6815 | 0.6651 | 1.229×10⁻⁴ | 9.411×10⁻⁵ | 9.533×10⁻⁵ | 0.4571 | 1.01 |
| 300 | 10²⁰ | 0.6615 | 0.6460 | 9.448×10⁻⁵ | 4.897×10⁻⁵ | 4.930×10⁻⁵ | 0.4280 | 1.00 |
| 600 | 10¹⁷ | 0.6245 | 0.6107 | 2.626×10⁻⁴ | 2.195×10⁻⁵ | 5.260×10⁻⁵ | 0.3700 | 0.97 |
| 600 | 10¹⁹ | 0.6239 | 0.6101 | 2.642×10⁻⁴ | 2.109×10⁻⁵ | 5.206×10⁻⁵ | 0.3690 | 0.97 |
| 600 | 10²⁰ | 0.6184 | 0.6049 | 2.798×10⁻⁴ | 1.456×10⁻⁵ | 4.869×10⁻⁵ | 0.3605 | 0.96 |
| 900 | 10¹⁷ | 0.5293 | 0.5168 | 5.133×10⁻⁴ | −2.794×10⁻⁵ | 5.841×10⁻⁵ | 0.2781 | 1.02 |
| 900 | 10¹⁹ | 0.5286 | 0.5162 | 5.148×10⁻⁴ | −2.836×10⁻⁵ | 5.843×10⁻⁵ | 0.2774 | 1.02 |
| 900 | 10²⁰ | 0.5224 | 0.5101 | 5.338×10⁻⁴ | −3.195×10⁻⁵ | 5.881×10⁻⁵ | 0.2710 | 1.02 |

### Limits

A mass's error bar is its largest change when a tenth of the k-points is left out of the fit. That covers the sampling alone, and not the functional or the model. Along [0 1 0] the holes' mass is over 3, so their motion that way would be by hopping, and band transport's values along it aren't to be believed. Any open shell's filling is the one in which the run settled, and wasn't compared with others. No Boltzmann mobility is given. Moments that heat has disordered would scatter the carriers and change their bands, which this calculation leaves out. Whether the crystal can be doped is a question for its defects.

## Thermoelectric transport in MnSnOF6 (S7)

The bands are VASP's, in r²SCAN, with a Hubbard U where the polymorph has one.

The values are those of state S7, which stands for the polymorph. The bands, and any rates of scattering, are those of the calculation of the carriers.

### From the bands alone

The Seebeck coefficient S is the mean entropy that a carrier takes with it, over its charge. It depends on how the time between collisions changes with energy, and not on its size, so with few carriers, all of one kind, the bands nearly settle it. Rigid bands are filled to each doping. Two simple models show how much it hangs on the scattering: one time for all carriers, and a rate in proportion to the density of states, as sound waves give. σ/τ is the conductivity for each second of that one time. A mean S is tr(σS)/tr σ, in which each direction counts by its conductivity, so off-diagonal terms can put it outside the three entries shown. The second model's rate can turn the sign of S, which is that model's doing and no prediction. Where heat excites about as many carriers as the doping gives, electrons and holes cancel in S, which then hangs on the gap and on the ratio of their times.

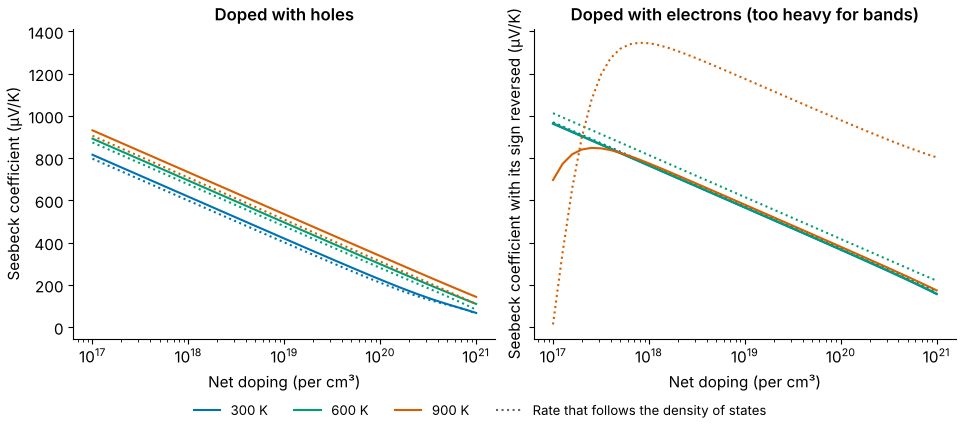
The Seebeck coefficient of MnSnOF6 (S7) from its bands alone, for grains side by side. Solid lines give every carrier the same time between collisions, and dotted ones a rate of scattering in proportion to the density of states. Where the carriers are too heavy for bands, the values are only formal.

With holes, BoltzTraP2's sums give the following, with S in μV/K:

| T (K) | Net doping per cm³ | Fermi level into the band (eV) | S xx | S yy | S zz | Mean S | Mean S in the second model | σ/τ (S/(m s)) |
| --- | --- | --- | --- | --- | --- | --- | --- | --- |
| 300 | 10¹⁷ | −0.192 | +792 | +795 | +816 | +816 | +797 | 1.27×10¹⁵ |
| 300 | 3×10¹⁷ | −0.163 | +696 | +698 | +721 | +721 | +703 | 3.81×10¹⁵ |
| 300 | 10¹⁸ | −0.132 | +590 | +592 | +617 | +618 | +599 | 1.27×10¹⁶ |
| 300 | 3×10¹⁸ | −0.104 | +499 | +498 | +523 | +523 | +504 | 3.80×10¹⁶ |
| 300 | 10¹⁹ | −0.072 | +396 | +398 | +419 | +420 | +401 | 1.27×10¹⁷ |
| 300 | 3×10¹⁹ | −0.042 | +306 | +307 | +326 | +326 | +308 | 3.77×10¹⁷ |
| 300 | 10²⁰ | −0.006 | +224 | +225 | +226 | +226 | +211 | 1.23×10¹⁸ |
| 300 | 3×10²⁰ | +0.037 | +175 | +175 | +142 | +142 | +134 | 3.52×10¹⁸ |
| 300 | 10²¹ | +0.126 | +190 | +190 | +68 | +68 | +65 | 1.21×10¹⁹ |
| 600 | 10¹⁷ | −0.427 | +993 | +994 | +892 | +892 | +874 | 1.16×10¹⁵ |
| 600 | 3×10¹⁷ | −0.371 | +899 | +900 | +798 | +798 | +780 | 3.48×10¹⁵ |
| 600 | 10¹⁸ | −0.308 | +795 | +795 | +694 | +694 | +676 | 1.16×10¹⁶ |
| 600 | 3×10¹⁸ | −0.251 | +701 | +700 | +599 | +599 | +581 | 3.48×10¹⁶ |
| 600 | 10¹⁹ | −0.189 | +598 | +597 | +496 | +495 | +478 | 1.16×10¹⁷ |
| 600 | 3×10¹⁹ | −0.131 | +504 | +503 | +401 | +401 | +383 | 3.47×10¹⁷ |
| 600 | 10²⁰ | −0.064 | +402 | +402 | +299 | +298 | +281 | 1.15×10¹⁸ |
| 600 | 3×10²⁰ | +0.004 | +310 | +310 | +207 | +207 | +189 | 3.39×10¹⁸ |
| 600 | 10²¹ | +0.107 | +195 | +195 | +110 | +110 | +83 | 1.07×10¹⁹ |
| 900 | 10¹⁷ | −0.686 | +1003 | +1003 | +932 | +932 | +906 | 9.83×10¹⁴ |
| 900 | 3×10¹⁷ | −0.601 | +909 | +908 | +837 | +837 | +811 | 2.95×10¹⁵ |
| 900 | 10¹⁸ | −0.508 | +805 | +805 | +733 | +733 | +708 | 9.83×10¹⁵ |
| 900 | 3×10¹⁸ | −0.423 | +711 | +710 | +639 | +639 | +613 | 2.95×10¹⁶ |
| 900 | 10¹⁹ | −0.329 | +606 | +606 | +535 | +535 | +509 | 9.82×10¹⁶ |
| 900 | 3×10¹⁹ | −0.243 | +511 | +511 | +440 | +440 | +415 | 2.94×10¹⁷ |
| 900 | 10²⁰ | −0.146 | +407 | +407 | +337 | +337 | +311 | 9.70×10¹⁷ |
| 900 | 3×10²⁰ | −0.053 | +310 | +310 | +244 | +243 | +216 | 2.83×10¹⁸ |
| 900 | 10²¹ | +0.068 | +198 | +198 | +144 | +144 | +110 | 8.49×10¹⁸ |

With four different tenths of the k-points left out of the fit, the mean S at 300 K and 10¹⁹ holes per cm³ is +420.3, +419.8, +420.6 and +424.8.

With electrons, which are too heavy for band transport, so that these are formal values, BoltzTraP2's sums give the following, with S in μV/K:

| T (K) | Net doping per cm³ | Fermi level into the band (eV) | S xx | S yy | S zz | Mean S | Mean S in the second model | σ/τ (S/(m s)) |
| --- | --- | --- | --- | --- | --- | --- | --- | --- |
| 300 | 10¹⁷ | −0.281 | −962 | −962 | −963 | −963 | −970 | 4.59×10¹² |
| 300 | 3×10¹⁷ | −0.253 | −868 | −867 | −869 | −868 | −875 | 1.38×10¹³ |
| 300 | 10¹⁸ | −0.221 | −764 | −764 | −765 | −764 | −772 | 4.59×10¹³ |
| 300 | 3×10¹⁸ | −0.193 | −669 | −669 | −670 | −670 | −677 | 1.38×10¹⁴ |
| 300 | 10¹⁹ | −0.162 | −565 | −565 | −566 | −566 | −573 | 4.58×10¹⁴ |
| 300 | 3×10¹⁹ | −0.133 | −470 | −470 | −471 | −471 | −478 | 1.37×10¹⁵ |
| 300 | 10²⁰ | −0.102 | −366 | −366 | −367 | −366 | −374 | 4.52×10¹⁵ |
| 300 | 3×10²⁰ | −0.073 | −269 | −269 | −270 | −269 | −277 | 1.32×10¹⁶ |
| 300 | 10²¹ | −0.039 | −156 | −156 | −157 | −157 | −166 | 3.92×10¹⁶ |
| 600 | 10¹⁷ | −0.571 | −965 | −965 | −965 | −965 | −1013 | 2.26×10¹² |
| 600 | 3×10¹⁷ | −0.514 | −870 | −870 | −870 | −870 | −918 | 6.77×10¹² |
| 600 | 10¹⁸ | −0.452 | −766 | −766 | −767 | −766 | −814 | 2.26×10¹³ |
| 600 | 3×10¹⁸ | −0.395 | −672 | −671 | −672 | −672 | −720 | 6.77×10¹³ |
| 600 | 10¹⁹ | −0.333 | −568 | −568 | −568 | −568 | −616 | 2.25×10¹⁴ |
| 600 | 3×10¹⁹ | −0.276 | −473 | −473 | −473 | −473 | −521 | 6.74×10¹⁴ |
| 600 | 10²⁰ | −0.213 | −368 | −368 | −369 | −368 | −417 | 2.22×10¹⁵ |
| 600 | 3×10²⁰ | −0.155 | −271 | −271 | −272 | −271 | −323 | 6.48×10¹⁵ |
| 600 | 10²¹ | −0.087 | −159 | −159 | −159 | −159 | −220 | 1.94×10¹⁶ |
| 900 | 10¹⁷ | −0.861 | −691 | −674 | −732 | −697 | −13 | 1.69×10¹² |
| 900 | 3×10¹⁷ | −0.775 | −848 | −847 | −848 | −848 | −1174 | 4.60×10¹² |
| 900 | 10¹⁸ | −0.682 | −781 | −782 | −771 | −775 | −1344 | 1.52×10¹³ |
| 900 | 3×10¹⁸ | −0.597 | −690 | −691 | −678 | −683 | −1276 | 4.54×10¹³ |
| 900 | 10¹⁹ | −0.503 | −587 | −588 | −575 | −580 | −1175 | 1.51×10¹⁴ |
| 900 | 3×10¹⁹ | −0.418 | −492 | −493 | −480 | −485 | −1082 | 4.53×10¹⁴ |
| 900 | 10²⁰ | −0.324 | −388 | −389 | −375 | −381 | −980 | 1.49×10¹⁵ |
| 900 | 3×10²⁰ | −0.236 | −292 | −293 | −279 | −284 | −890 | 4.36×10¹⁵ |
| 900 | 10²¹ | −0.135 | −184 | −185 | −168 | −174 | −804 | 1.31×10¹⁶ |

With four different tenths of the k-points left out of the fit, the mean S at 300 K and 10¹⁹ electrons per cm³ is −565.8, −565.8, −565.8 and −565.8.

### Limits

The error bar on a Seebeck coefficient from the bands alone is its largest change when a tenth of the k-points is left out of the fit. That covers the sampling alone, and not the functional or the model. Along [0 1 0] the holes' mass is over 3, so their motion that way would be by hopping, and band transport's values along it aren't to be believed. U − J is 1.7 eV on Mn d, as fixed by matching HSE06's moment in this compound. The moments were started opposed, as in the lowest of the calculated orders that fit this cell, and the cell ended with 0.0 μB. That state is kept at every temperature. Any open shell's filling is the one in which the run settled, and wasn't compared with others. No power factor is given. Moments that heat has disordered would scatter the carriers and change their bands, which this calculation leaves out. The electrons are so heavy that they may hop, and the Seebeck coefficient of a band then doesn't apply. The bands are taken as rigid, and as they are at 0 K. Whether the crystal can be doped so far, or survives these temperatures, isn't decided here.

## Molecular dynamics of MnSnOF6, polymorph S7

Classical molecular dynamics in a learned interatomic potential, by velocity Verlet with stochastic rescaling of the velocities and of the cell, which sample the constant-temperature, constant-pressure ensemble. It asks whether the structure survives heat, where it melts, and how its atoms move. The nuclei are classical, which overstates the heat capacity and the expansion of light or stiffly bound atoms near room temperature, and understates their motion. The potential has no explicit electrons or spins. The runs last tens of picoseconds in small boxes, so surviving them shows that nothing happens quickly, and says nothing of slow decomposition.

### The box

Relaxed again in the learned potential, the cell has 36 atoms, with a = 8.124, b = 8.124 and c = 8.140 Å, α = 90.0°, β = 90.0° and γ = 90.0°. Its volume is 14.923 Å³ per atom, 0.3% less than in r²SCAN+rVV10. This is the smallest cell with its shortest edges, and all directions below refer to it.

| Atom | Element | x | y | z |
| --- | --- | --- | --- | --- |
| 1 | O | 0.5000 | 0.5000 | 0.8237 |
| 2 | O | 0.5000 | 0.5000 | 0.1763 |
| 3 | O | 0.5000 | 0.5000 | 0.6763 |
| 4 | O | 0.5000 | 0.5000 | 0.3237 |
| 5 | F | 0.2287 | 0.5147 | 0.5000 |
| 6 | F | 0.2491 | 0.2491 | 0.2405 |
| 7 | F | 0.7509 | 0.7509 | 0.7595 |
| 8 | F | 0.2410 | 0.9958 | 0.5000 |
| 9 | F | 0.9958 | 0.2410 | 0.5000 |
| 10 | F | 0.5147 | 0.2287 | 0.5000 |
| 11 | F | 0.0042 | 0.7590 | 0.5000 |
| 12 | F | 0.4853 | 0.7713 | 0.5000 |
| 13 | F | 0.7509 | 0.2491 | 0.2595 |
| 14 | F | 0.7713 | 0.5147 | 1.0000 |
| 15 | F | 0.7590 | 0.9958 | 0.0000 |
| 16 | F | 0.2491 | 0.7509 | 0.7405 |
| 17 | F | 0.7509 | 0.7509 | 0.2405 |
| 18 | F | 0.2491 | 0.2491 | 0.7595 |
| 19 | F | 0.2287 | 0.4853 | 0.0000 |
| 20 | F | 0.0042 | 0.2410 | 0.0000 |
| 21 | F | 0.4853 | 0.2287 | 0.0000 |
| 22 | F | 0.2410 | 0.0042 | 0.0000 |
| 23 | F | 0.7713 | 0.4853 | 0.5000 |
| 24 | F | 0.9958 | 0.7590 | 0.0000 |
| 25 | F | 0.2491 | 0.7509 | 0.2595 |
| 26 | F | 0.7509 | 0.2491 | 0.7405 |
| 27 | F | 0.5147 | 0.7713 | 0.0000 |
| 28 | F | 0.7590 | 0.0042 | 0.5000 |
| 29 | Mn | 0.2532 | 0.2532 | 0.5000 |
| 30 | Mn | 0.7468 | 0.2532 | 0.0000 |
| 31 | Mn | 0.7468 | 0.7468 | 0.5000 |
| 32 | Mn | 0.2532 | 0.7468 | 0.0000 |
| 33 | Sn | 0.7561 | 0.7561 | 1.0000 |
| 34 | Sn | 0.7561 | 0.2439 | 0.5000 |
| 35 | Sn | 0.2439 | 0.7561 | 0.5000 |
| 36 | Sn | 0.2439 | 0.2439 | 0.0000 |

It was repeated 2×2×2 times, which gives 288 atoms and a box 16.2 Å wide at its narrowest. The time step was 2 fs, set by the lightest atom.

### Heating until it flows

Three independent runs began at 100 K and were heated at 20 K/ps at zero pressure, with the cell free to change size and shape. The first run's table has every element. Each row is a mean over 2 ps. An element's order is the projection of its 20 strongest Bragg amplitudes on those of the crystal at rest, Re Σ F(hkl) F₀(hkl)* / Σ |F₀(hkl)|². Vibration lowers it gently, and melting takes it to 0. Its move is the mean squared shift, in Å², of its atoms' mean positions since two rows before. The order counts as lost from where its mean over the atoms stays under 0.25, which sliding layers or turning groups can bring about too. The box flows from where every element's move stays over 1.5 Å².

| T (K) | Enthalpy (meV/atom) | V (Å³/atom) | O order | F order | Mn order | Sn order | Mean order | O move | F move | Mn move | Sn move |
| --- | --- | --- | --- | --- | --- | --- | --- | --- | --- | --- | --- |
| 120 | 0.0 | 14.777 | 0.81 | 0.89 | 0.99 | 0.99 | 0.90 | 0.00 | 0.00 | 0.00 | 0.00 |
| 160 | 8.4 | 14.733 | 0.81 | 0.87 | 0.99 | 0.99 | 0.89 | 0.00 | 0.00 | 0.00 | 0.00 |
| 200 | 19.6 | 14.786 | 0.81 | 0.87 | 0.99 | 0.99 | 0.89 | 0.00 | 0.00 | 0.00 | 0.00 |
| 240 | 29.9 | 14.811 | 0.79 | 0.87 | 0.99 | 0.99 | 0.89 | 0.01 | 0.00 | 0.00 | 0.00 |
| 280 | 39.9 | 14.899 | 0.80 | 0.88 | 0.99 | 0.99 | 0.89 | 0.10 | 0.01 | 0.00 | 0.00 |
| 320 | 53.0 | 14.922 | 0.82 | 0.88 | 0.98 | 0.99 | 0.90 | 0.33 | 0.02 | 0.00 | 0.00 |
| 360 | 63.3 | 14.973 | 0.78 | 0.87 | 0.98 | 0.98 | 0.88 | 0.28 | 0.02 | 0.00 | 0.00 |
| 400 | 74.5 | 14.964 | 0.79 | 0.85 | 0.98 | 0.98 | 0.87 | 0.15 | 0.00 | 0.00 | 0.00 |
| 440 | 83.8 | 14.936 | 0.77 | 0.84 | 0.98 | 0.98 | 0.86 | 0.18 | 0.01 | 0.00 | 0.00 |
| 480 | 95.9 | 14.967 | 0.77 | 0.82 | 0.97 | 0.97 | 0.85 | 0.11 | 0.00 | 0.00 | 0.00 |
| 520 | 106.7 | 14.990 | 0.77 | 0.82 | 0.97 | 0.98 | 0.85 | 0.14 | 0.00 | 0.00 | 0.00 |
| 560 | 115.9 | 14.981 | 0.77 | 0.80 | 0.97 | 0.97 | 0.84 | 0.12 | 0.00 | 0.00 | 0.00 |
| 600 | 128.3 | 14.965 | 0.77 | 0.79 | 0.96 | 0.97 | 0.83 | 0.12 | 0.00 | 0.00 | 0.00 |
| 640 | 135.5 | 14.952 | 0.76 | 0.78 | 0.96 | 0.97 | 0.82 | 0.12 | 0.00 | 0.00 | 0.00 |
| 680 | 148.1 | 14.970 | 0.74 | 0.78 | 0.96 | 0.97 | 0.82 | 0.20 | 0.01 | 0.00 | 0.00 |
| 720 | 162.5 | 15.052 | 0.75 | 0.77 | 0.96 | 0.97 | 0.81 | 0.12 | 0.00 | 0.00 | 0.00 |
| 760 | 167.0 | 15.043 | 0.73 | 0.76 | 0.96 | 0.96 | 0.80 | 0.12 | 0.00 | 0.00 | 0.00 |
| 800 | 177.9 | 15.114 | 0.74 | 0.74 | 0.96 | 0.96 | 0.79 | 0.08 | 0.00 | 0.00 | 0.00 |
| 840 | 195.0 | 15.097 | 0.74 | 0.72 | 0.95 | 0.95 | 0.77 | 0.09 | 0.01 | 0.00 | 0.00 |
| 880 | 195.2 | 14.971 | 0.72 | 0.72 | 0.95 | 0.95 | 0.77 | 0.09 | 0.01 | 0.00 | 0.00 |
| 920 | 202.5 | 15.082 | 0.73 | 0.73 | 0.95 | 0.96 | 0.78 | 0.08 | 0.01 | 0.00 | 0.00 |
| 960 | 224.0 | 15.180 | 0.73 | 0.71 | 0.94 | 0.95 | 0.76 | 0.10 | 0.01 | 0.00 | 0.00 |
| 1000 | 225.5 | 15.149 | 0.72 | 0.71 | 0.95 | 0.96 | 0.76 | 0.08 | 0.01 | 0.00 | 0.00 |
| 1040 | 236.5 | 15.083 | 0.72 | 0.70 | 0.94 | 0.95 | 0.76 | 0.12 | 0.01 | 0.00 | 0.00 |
| 1080 | 248.5 | 15.160 | 0.72 | 0.68 | 0.94 | 0.95 | 0.74 | 0.05 | 0.01 | 0.00 | 0.00 |
| 1120 | 272.2 | 15.250 | 0.71 | 0.66 | 0.93 | 0.94 | 0.73 | 0.08 | 0.01 | 0.00 | 0.00 |
| 1160 | 275.6 | 15.246 | 0.69 | 0.67 | 0.93 | 0.95 | 0.73 | 0.10 | 0.01 | 0.00 | 0.00 |
| 1200 | 296.2 | 15.304 | 0.69 | 0.61 | 0.91 | 0.93 | 0.69 | 0.07 | 0.01 | 0.00 | 0.00 |
| 1240 | 311.3 | 15.369 | 0.69 | 0.62 | 0.91 | 0.93 | 0.69 | 0.09 | 0.01 | 0.00 | 0.00 |
| 1280 | 306.4 | 15.294 | 0.68 | 0.63 | 0.92 | 0.93 | 0.70 | 0.08 | 0.02 | 0.01 | 0.01 |
| 1320 | 312.5 | 15.315 | 0.68 | 0.60 | 0.91 | 0.93 | 0.68 | 0.06 | 0.01 | 0.01 | 0.00 |
| 1360 | 324.6 | 15.305 | 0.64 | 0.58 | 0.90 | 0.91 | 0.66 | 0.28 | 0.04 | 0.01 | 0.01 |
| 1400 | 339.1 | 15.440 | 0.63 | 0.61 | 0.91 | 0.94 | 0.68 | 2.23 | 0.16 | 0.00 | 0.01 |
| 1440 | 347.1 | 15.369 | 0.63 | 0.59 | 0.90 | 0.92 | 0.67 | 1.19 | 0.11 | 0.01 | 0.01 |
| 1480 | 363.9 | 15.363 | 0.60 | 0.57 | 0.88 | 0.91 | 0.64 | 0.67 | 0.06 | 0.01 | 0.01 |
| 1520 | 363.3 | 15.283 | 0.56 | 0.58 | 0.90 | 0.92 | 0.65 | 2.28 | 0.18 | 0.01 | 0.01 |
| 1560 | 394.1 | 15.444 | 0.54 | 0.54 | 0.88 | 0.91 | 0.62 | 0.59 | 0.07 | 0.01 | 0.01 |
| 1600 | 404.3 | 15.573 | 0.57 | 0.52 | 0.87 | 0.90 | 0.60 | 0.09 | 0.14 | 0.01 | 0.01 |
| 1640 | 411.4 | 15.744 | 0.54 | 0.49 | 0.84 | 0.87 | 0.57 | 0.20 | 0.30 | 0.03 | 0.02 |
| 1680 | 449.0 | 15.655 | 0.40 | 0.38 | 0.77 | 0.81 | 0.48 | 1.06 | 0.59 | 0.12 | 0.13 |
| 1720 | 475.6 | 16.558 | 0.22 | 0.20 | 0.48 | 0.58 | 0.27 | 5.78 | 2.22 | 1.03 | 0.60 |
| 1760 | 516.5 | 17.473 | 0.11 | 0.04 | 0.14 | 0.20 | 0.08 | 19.42 | 7.10 | 4.45 | 3.51 |
| 1800 | 553.8 | 18.121 | 0.03 | 0.00 | 0.06 | 0.10 | 0.02 | 33.81 | 10.42 | 6.85 | 6.31 |
| 1840 | 555.2 | 19.365 | 0.01 | 0.00 | 0.00 | 0.06 | 0.01 | 35.40 | 11.29 | 10.31 | 5.88 |
| 1880 | 571.6 | 20.442 | 0.01 | -0.01 | -0.01 | 0.01 | 0.00 | 54.00 | 11.10 | 11.06 | 6.59 |
| 1920 | 620.2 | 20.925 | 0.00 | 0.01 | 0.02 | 0.02 | 0.01 | 66.32 | 16.15 | 12.18 | 11.73 |

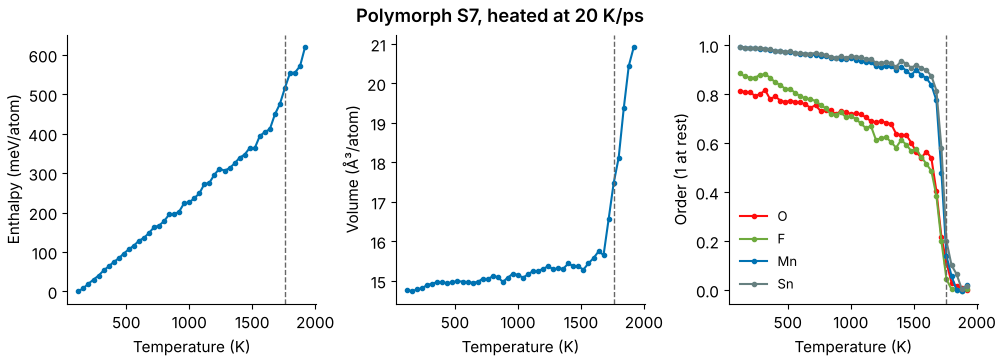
The enthalpy (from the first point), volume and each element's order as polymorph S7 is heated at 20 K/ps in the learned potential. The dashed line, at 1760 K, is where the order's mean over the atoms falls under 0.25 for good.

Heated at 20 K/ps, the crystal lost its order at about 1760 K and flowed from there. A perfect crystal with no surface superheats at this rate, so it would melt below where it flowed.

Another run, with the order's mean over the atoms, and the least move among the elements:

| T (K) | Enthalpy (meV/atom) | V (Å³/atom) | Mean order | Move |
| --- | --- | --- | --- | --- |
| 120 | 0.0 | 14.797 | 0.91 | 0.00 |
| 160 | 7.7 | 14.785 | 0.90 | 0.00 |
| 200 | 19.8 | 14.763 | 0.89 | 0.00 |
| 240 | 31.0 | 14.863 | 0.89 | 0.00 |
| 280 | 40.1 | 14.943 | 0.89 | 0.00 |
| 320 | 51.5 | 14.955 | 0.89 | 0.00 |
| 360 | 61.2 | 14.956 | 0.88 | 0.00 |
| 400 | 73.7 | 15.003 | 0.88 | 0.00 |
| 440 | 89.8 | 14.999 | 0.86 | 0.00 |
| 480 | 97.9 | 15.050 | 0.85 | 0.00 |
| 520 | 103.0 | 14.924 | 0.84 | 0.00 |
| 560 | 116.6 | 15.009 | 0.84 | 0.00 |
| 600 | 129.5 | 14.942 | 0.83 | 0.00 |
| 640 | 134.8 | 15.024 | 0.82 | 0.00 |
| 680 | 141.2 | 15.024 | 0.81 | 0.00 |
| 720 | 159.4 | 15.011 | 0.81 | 0.00 |
| 760 | 167.2 | 14.959 | 0.79 | 0.00 |
| 800 | 177.7 | 15.025 | 0.79 | 0.00 |
| 840 | 190.1 | 15.039 | 0.78 | 0.00 |
| 880 | 196.6 | 15.165 | 0.78 | 0.00 |
| 920 | 214.2 | 15.168 | 0.77 | 0.00 |
| 960 | 216.9 | 15.168 | 0.75 | 0.00 |
| 1000 | 232.7 | 15.144 | 0.75 | 0.00 |
| 1040 | 236.9 | 15.257 | 0.76 | 0.00 |
| 1080 | 250.8 | 15.160 | 0.74 | 0.00 |
| 1120 | 259.1 | 15.106 | 0.73 | 0.00 |
| 1160 | 278.2 | 15.149 | 0.71 | 0.00 |
| 1200 | 283.0 | 15.158 | 0.72 | 0.00 |
| 1240 | 292.2 | 15.219 | 0.70 | 0.00 |
| 1280 | 300.3 | 15.255 | 0.70 | 0.00 |
| 1320 | 319.1 | 15.401 | 0.68 | 0.00 |
| 1360 | 328.5 | 15.265 | 0.68 | 0.00 |
| 1400 | 349.6 | 15.340 | 0.65 | 0.00 |
| 1440 | 353.1 | 15.391 | 0.66 | 0.01 |
| 1480 | 359.0 | 15.353 | 0.63 | 0.01 |
| 1520 | 368.4 | 15.555 | 0.64 | 0.01 |
| 1560 | 400.1 | 15.478 | 0.60 | 0.01 |
| 1600 | 410.6 | 15.662 | 0.52 | 0.05 |
| 1640 | 434.2 | 15.521 | 0.54 | 0.02 |
| 1680 | 457.3 | 15.824 | 0.46 | 0.15 |
| 1720 | 495.7 | 16.727 | 0.16 | 1.91 |
| 1760 | 527.1 | 17.747 | 0.04 | 4.11 |
| 1800 | 538.1 | 19.113 | 0.01 | 5.74 |
| 1840 | 596.0 | 20.574 | -0.01 | 10.54 |
| 1880 | 630.0 | 21.571 | 0.00 | 17.17 |
| 1920 | 616.6 | 22.052 | 0.01 | 22.27 |

Another run, with the order's mean over the atoms, and the least move among the elements:

| T (K) | Enthalpy (meV/atom) | V (Å³/atom) | Mean order | Move |
| --- | --- | --- | --- | --- |
| 120 | 0.0 | 14.788 | 0.90 | 0.00 |
| 160 | 8.6 | 14.702 | 0.88 | 0.00 |
| 200 | 19.1 | 14.756 | 0.89 | 0.00 |
| 240 | 28.2 | 14.848 | 0.89 | 0.00 |
| 280 | 38.9 | 14.911 | 0.90 | 0.00 |
| 320 | 51.6 | 14.852 | 0.88 | 0.00 |
| 360 | 63.6 | 14.939 | 0.88 | 0.00 |
| 400 | 72.6 | 14.923 | 0.87 | 0.00 |
| 440 | 81.5 | 14.966 | 0.87 | 0.00 |
| 480 | 95.0 | 14.920 | 0.86 | 0.00 |
| 520 | 103.9 | 15.006 | 0.85 | 0.00 |
| 560 | 114.7 | 15.029 | 0.85 | 0.00 |
| 600 | 124.4 | 15.017 | 0.84 | 0.00 |
| 640 | 134.4 | 14.933 | 0.82 | 0.00 |
| 680 | 149.5 | 15.047 | 0.82 | 0.00 |
| 720 | 159.0 | 15.021 | 0.80 | 0.00 |
| 760 | 164.9 | 15.012 | 0.79 | 0.00 |
| 800 | 181.2 | 15.140 | 0.78 | 0.00 |
| 840 | 180.3 | 15.119 | 0.79 | 0.00 |
| 880 | 194.8 | 15.038 | 0.77 | 0.00 |
| 920 | 206.5 | 15.146 | 0.77 | 0.00 |
| 960 | 223.2 | 15.241 | 0.77 | 0.00 |
| 1000 | 238.0 | 15.201 | 0.75 | 0.00 |
| 1040 | 241.0 | 15.177 | 0.74 | 0.00 |
| 1080 | 253.1 | 15.228 | 0.74 | 0.00 |
| 1120 | 257.8 | 15.194 | 0.74 | 0.00 |
| 1160 | 273.6 | 15.169 | 0.72 | 0.00 |
| 1200 | 289.6 | 15.137 | 0.70 | 0.00 |
| 1240 | 304.2 | 15.138 | 0.69 | 0.00 |
| 1280 | 308.9 | 15.250 | 0.70 | 0.00 |
| 1320 | 316.0 | 15.280 | 0.69 | 0.00 |
| 1360 | 320.9 | 15.352 | 0.68 | 0.00 |
| 1400 | 331.2 | 15.208 | 0.66 | 0.00 |
| 1440 | 345.5 | 15.406 | 0.66 | 0.00 |
| 1480 | 358.3 | 15.339 | 0.64 | 0.00 |
| 1520 | 357.5 | 15.356 | 0.63 | 0.00 |
| 1560 | 377.5 | 15.569 | 0.65 | 0.01 |
| 1600 | 397.3 | 15.576 | 0.61 | 0.01 |
| 1640 | 415.0 | 15.579 | 0.61 | 0.01 |
| 1680 | 423.5 | 15.564 | 0.62 | 0.02 |
| 1720 | 443.6 | 15.831 | 0.48 | 0.14 |
| 1760 | 503.1 | 17.046 | 0.13 | 1.74 |
| 1800 | 529.5 | 18.043 | 0.05 | 3.59 |
| 1840 | 570.8 | 18.986 | 0.01 | 5.59 |
| 1880 | 584.0 | 19.802 | 0.01 | 7.52 |
| 1920 | 599.4 | 20.457 | 0.01 | 8.29 |
| 1960 | 655.3 | 22.413 | 0.00 | 11.72 |

Read in the same way, the runs give:

| Run | Order lost (K) | Flows (K) |
| --- | --- | --- |
| 1 | 1760 | 1760 |
| 2 | 1720 | 1720 |
| 3 | 1760 | 1760 |

Over 3 independent heating runs the order was lost at 1747 ± 20 K. That error is the runs' scatter, and leaves out the potential's own. It is the standard error of the mean, or half the step between rows if that is larger.

### The crystal beside its own melt

A second copy of the box was melted, and cooled to 1240 K. That melt and the crystal were each followed there for 8 ps at zero pressure. The enthalpy is from the crystal at rest. Errors are from five blocks, and are doubled, since blocks so short are correlated.

|  | Enthalpy (meV/atom) | V (Å³/atom) |
| --- | --- | --- |
| Crystal | 322.3 ± 5.2 | 15.260 ± 0.055 |
| Melt | 428.8 ± 12.5 | 19.431 ± 0.236 |

So the heat of melting at that temperature is 428.8 − 322.3 = 107 ± 14 meV per atom, and the volume changes by 19.431/15.260 − 1 = 27%. A melt that is thick at that temperature may not have had time to settle, which those errors leave out.

A surface takes away the barrier to melting, so such a melt was stacked on a slab of the crystal 32.8 Å thick, cut across the c axis where that leaves the least dipole. That gave 864 atoms, 55.2 Å long, with two interfaces of 270 Å². Copies settled for 4 ps at each temperature and then ran for 40 ps at zero pressure. Melting takes up heat and freezing gives it out, so the enthalpy shows which side grows. The table has it in meV per atom, from the mean of each run's first three values.

| Time (ps) | 990 K | 1110 K | 1230 K | 1360 K | 1480 K | 1600 K |
| --- | --- | --- | --- | --- | --- | --- |
| 1 | -0.4 | 7.7 | 7.0 | -0.9 | 6.7 | -4.4 |
| 3 | 3.4 | -5.8 | -0.2 | -1.6 | 4.1 | -3.5 |
| 5 | -2.9 | -1.9 | -6.9 | 2.5 | -10.8 | 7.9 |
| 7 | -3.4 | 2.9 | -12.9 | -1.8 | 0.5 | 17.7 |
| 9 | -0.9 | 1.8 | -8.3 | 5.0 | -5.4 | 10.7 |
| 11 | 1.0 | 0.8 | -4.2 | 5.8 | -1.9 | 22.6 |
| 13 | 2.2 | -1.1 | 0.4 | -0.2 | 6.1 | 28.8 |
| 15 | 1.2 | -0.7 | 2.5 | 7.5 | 14.4 | 38.0 |
| 17 | -2.5 | -1.9 | -7.0 | 11.4 | -1.7 | 39.3 |
| 19 | -5.2 | -1.9 | -1.8 | 1.7 | 5.4 | 34.5 |
| 21 | -1.7 | -5.5 | -7.8 | 2.7 | 21.2 | 36.2 |
| 23 | -5.2 | -0.7 | -9.9 | 5.4 | 16.5 | 38.1 |
| 25 | -3.8 | -7.5 | -10.0 | 9.1 | 7.4 | 37.2 |
| 27 | 8.9 | -6.9 | -8.1 | 7.8 | 9.0 | 40.4 |
| 29 | 1.8 | -8.9 | -0.4 | 13.3 | 3.2 | 43.2 |
| 31 | -1.0 | -7.8 | -7.9 | 0.3 | 2.0 | 39.5 |
| 33 | 2.4 | -4.5 | -7.4 | 0.4 | 10.7 | 49.9 |
| 35 | 0.4 | -3.4 | -10.7 | 3.1 | 10.4 | 55.5 |
| 37 | -0.9 | -8.5 | -8.9 | 1.7 | 17.8 | 50.1 |
| 39 | -1.7 | -3.7 | -7.9 | -6.1 | 10.7 | 39.3 |

The mean of the last three values, over the heat of melting of 107 meV per atom, is the run's rise, which is about the share of the box that melted between those times. It misses what melted sooner, so it can be small in a hot run whose slab has gone. Its error is from the scatter between successive values, taken 1.6 times since they are correlated. The table also gives the share of each element's atoms in the slab that ended within 1.5 Å of where they began, and the share of the melt's atoms within 0.7 Å of the crystal's lattice, carried on beyond its faces, at the start and at the end. A run melts if its rise is over 6% and over twice its error. If instead no element kept 30% of its places, its slab counts as gone, by melting while it settled, provided that a colder run melted. Otherwise it has only left its places, as sliding would do too. It grows if half the melt ends on the lattice, or if the enthalpy fell by 6% and the share on the lattice rose by 10 points, since a cold melt also gives out heat by relaxing.

| T (K) | Rise (%) | O kept (%) | F kept (%) | Mn kept (%) | Sn kept (%) | Melt on the lattice (%) | Verdict |
| --- | --- | --- | --- | --- | --- | --- | --- |
| 990 | -1 ± 4 | 78 | 98 | 100 | 100 | 8 to 5 | steady |
| 1110 | -5 ± 4 | 84 | 95 | 100 | 100 | 4 to 6 | steady |
| 1230 | -9 ± 4 | 66 | 85 | 94 | 97 | 5 to 6 | steady |
| 1360 | 0 ± 5 | 52 | 63 | 86 | 92 | 4 to 6 | steady |
| 1480 | 12 ± 7 | 9 | 40 | 69 | 70 | 5 to 4 | steady |
| 1600 | 45 ± 6 | 0 | 1 | 2 | 0 | 3 to 4 | melts |

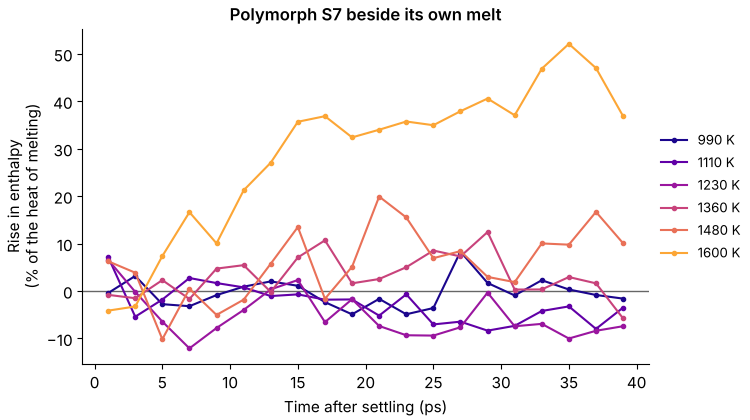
The enthalpy of a box of polymorph S7 and its melt against time, at 6 temperatures, from each run's start and as a share of the heat of melting. A rising line is melting, and a falling one is growth or a relaxing melt. A level line is a slab that neither melts nor grows, or one that has already gone.

Beside its own melt it melted from 1600 K, and at 1480 K did not clearly melt in 40 ps. It was never seen to grow, so the melting point may be well below 1600 K, and below runs in which the slab stood. A complex crystal grows far more slowly than it melts, and a slab this thin can melt a little below the bulk. This is melting to a liquid of the same composition, and a real sample may first split into other compounds, which takes longer than any of these runs.

### Runs at fixed temperatures

Independent runs began from the crystal at rest. Each settled for 10 ps and was measured for 20 ps at zero pressure, and then ran for 20 ps in its mean cell with a weak thermostat, so that the vibrations are undisturbed. The temperatures were chosen from the runs above. The enthalpy is measured from the crystal at rest, and errors are from five blocks.

| T set (K) | T found (K) | Enthalpy (meV/atom) | V (Å³/atom) | a (Å) | b (Å) | c (Å) | α (°) | β (°) | γ (°) |
| --- | --- | --- | --- | --- | --- | --- | --- | --- | --- |
| 300 | 297 | 76.4 ± 0.7 | 14.926 ± 0.008 | 8.131 ± 0.003 | 8.134 ± 0.002 | 8.126 ± 0.005 | 89.93 ± 0.13 | 90.16 ± 0.10 | 90.21 ± 0.10 |
| 550 | 550 | 141.8 ± 0.5 | 15.003 ± 0.009 | 8.145 ± 0.003 | 8.147 ± 0.006 | 8.141 ± 0.008 | 89.87 ± 0.16 | 90.18 ± 0.16 | 90.12 ± 0.30 |
| 825 | 827 | 213.8 ± 3.0 | 15.071 ± 0.010 | 8.135 ± 0.010 | 8.175 ± 0.009 | 8.160 ± 0.009 | 90.00 ± 0.20 | 90.03 ± 0.23 | 90.02 ± 0.22 |
| 1100 | 1097 | 285.9 ± 1.9 | 15.182 ± 0.016 | 8.185 ± 0.014 | 8.157 ± 0.008 | 8.189 ± 0.014 | 90.34 ± 0.31 | 90.44 ± 0.09 | 89.40 ± 0.07 |
| 1350 | 1326 | 348.6 ± 4.1 | 15.280 ± 0.025 | 8.231 ± 0.011 | 8.203 ± 0.003 | 8.150 ± 0.014 | 89.81 ± 0.15 | 90.51 ± 0.09 | 90.46 ± 0.13 |

A run that is still changing shows a drift. These are successive tenths of each measured stretch, as the enthalpy in meV per atom and V in Å³ per atom.

| Tenth | 300 K | 550 K | 825 K | 1100 K | 1350 K |
| --- | --- | --- | --- | --- | --- |
| 1 | 75.6, 14.881 | 139.0, 14.973 | 223.8, 15.031 | 292.5, 15.224 | 339.3, 15.276 |
| 2 | 73.6, 14.928 | 143.5, 14.996 | 226.5, 15.084 | 280.4, 15.119 | 352.2, 15.428 |
| 3 | 74.9, 14.905 | 143.3, 15.021 | 215.1, 15.081 | 293.3, 15.121 | 363.6, 15.220 |
| 4 | 77.2, 14.967 | 143.3, 15.030 | 200.0, 15.030 | 292.4, 15.180 | 357.7, 15.211 |
| 5 | 76.4, 14.957 | 144.5, 15.013 | 209.6, 15.132 | 286.4, 15.168 | 345.7, 15.259 |
| 6 | 78.2, 14.928 | 140.6, 15.028 | 215.5, 14.999 | 279.5, 15.198 | 365.0, 15.339 |
| 7 | 77.5, 14.926 | 142.4, 14.996 | 209.4, 14.998 | 288.4, 15.141 | 346.0, 15.252 |
| 8 | 79.7, 14.951 | 138.9, 14.968 | 214.7, 15.139 | 283.0, 15.185 | 330.8, 15.353 |
| 9 | 74.6, 14.932 | 138.6, 14.965 | 215.8, 15.151 | 283.3, 15.179 | 335.0, 15.249 |
| 10 | 76.0, 14.888 | 144.0, 15.035 | 207.9, 15.068 | 280.0, 15.307 | 350.4, 15.210 |

Straight lines were put through the runs at 300, 550, 825, 1100 and 1350 K. They take the two coldest runs, and further ones for as long as the framework stands, no element diffuses and the relaxed frame stays within 3 meV per atom of the coldest's (below). A line's slope is Σ (T − T̄) y / Σ (T − T̄)², where T is the temperature found and Σ (T − T̄)² = 679241 K². With y = ln V, the volume's expansion is 15.277/679241 = 22 ± 1 × 10⁻⁶/K. The same for a, b and c gives 11 ± 3, 7 ± 2 and 5 ± 3 × 10⁻⁶/K. With y the enthalpy in meV, the heat capacity is 179490/679241 = 0.2643 meV/K per atom, or 3.07 ± 0.04 k. The errors are from the blocks' errors, or from the points' scatter about the line where that is larger. These are means over that range with classical nuclei, and a classical harmonic crystal has exactly 3 k.

### Whether it survives

The last frame of each run was relaxed at 0 K, cell and all. A crystal that only vibrated returns to its starting energy, one that gathered defects ends above it, and an end below it is a lower structure or distortion that this box can hold. The framework counts as standing if the order's mean over the atoms is over 0.2 and some element's is over 0.3.

| T (K) | O order | F order | Mn order | Sn order | Mean order | Relaxed energy (meV/atom) | Relaxed V (Å³/atom) | Atoms off their sites |
| --- | --- | --- | --- | --- | --- | --- | --- | --- |
| 300 | 0.79 | 0.87 | 0.98 | 0.98 | 0.89 | -0.6 | 14.846 | 10 O |
| 550 | 0.77 | 0.81 | 0.97 | 0.97 | 0.84 | -0.5 | 14.839 | 16 O |
| 825 | 0.74 | 0.74 | 0.95 | 0.95 | 0.79 | -1.0 | 14.806 | 16 O |
| 1100 | 0.69 | 0.66 | 0.92 | 0.94 | 0.72 | -0.8 | 14.823 | 12 O |
| 1350 | 0.63 | 0.60 | 0.91 | 0.93 | 0.67 | -0.4 | 14.838 | 18 O |

The framework stood for 50 ps at 300, 550, 825, 1100 and 1350 K. That from 825 K ended 1.0 meV per atom below the starting structure, with 16 atoms more than 0.7 Å from any starting site of their element, and 300, 550 and 1100 K gave a lower state too. That from 1350 K ended level with the starting structure, with 18 atoms more than 0.7 Å from any starting site of their element. Most O atoms were at some time over 1 Å from their first site at 300, 550, 825, 1100 and 1350 K, though no D was resolved. Wide swings, groups that turn or tilt, and a few hops can each do that. No element's own diffusion was resolved while the framework stood.

### Thermal motion

The atoms' paths were followed over the last 40 ps of each run.

The mean squared displacement of O, in Å²:

| Time (ps) | 300 K | 550 K | 825 K | 1100 K | 1350 K |
| --- | --- | --- | --- | --- | --- |
| 0.05 | 0.082 | 0.148 | 0.221 | 0.292 | 0.356 |
| 0.10 | 0.214 | 0.385 | 0.568 | 0.747 | 0.900 |
| 0.15 | 0.303 | 0.547 | 0.785 | 1.020 | 1.210 |
| 0.25 | 0.435 | 0.746 | 0.973 | 1.191 | 1.362 |
| 0.45 | 0.639 | 0.949 | 1.064 | 1.192 | 1.333 |
| 0.75 | 0.744 | 0.930 | 1.003 | 1.130 | 1.293 |
| 1.35 | 0.820 | 0.920 | 1.027 | 1.166 | 1.346 |
| 2.30 | 0.818 | 0.922 | 1.032 | 1.159 | 1.384 |
| 4.00 | 0.825 | 0.919 | 1.029 | 1.187 | 1.408 |
| 6.00 | 0.824 | 0.946 | 1.015 | 1.167 | 1.483 |
| 8.00 | 0.843 | 0.922 | 0.995 | 1.117 | 1.517 |
| 10.00 | 0.836 | 0.934 | 1.016 | 1.182 | 1.609 |
| 12.00 | 0.812 | 0.911 | 1.043 | 1.167 | 1.713 |
| 14.00 | 0.805 | 0.866 | 0.977 | 1.122 | 1.819 |
| 16.00 | 0.812 | 0.915 | 0.990 | 1.055 | 2.055 |

The mean squared displacement of F, in Å²:

| Time (ps) | 300 K | 550 K | 825 K | 1100 K | 1350 K |
| --- | --- | --- | --- | --- | --- |
| 0.05 | 0.054 | 0.098 | 0.148 | 0.197 | 0.240 |
| 0.10 | 0.111 | 0.199 | 0.296 | 0.391 | 0.473 |
| 0.15 | 0.133 | 0.238 | 0.355 | 0.471 | 0.576 |
| 0.25 | 0.153 | 0.262 | 0.387 | 0.509 | 0.643 |
| 0.45 | 0.138 | 0.221 | 0.320 | 0.425 | 0.553 |
| 0.75 | 0.124 | 0.207 | 0.304 | 0.407 | 0.514 |
| 1.35 | 0.141 | 0.225 | 0.330 | 0.444 | 0.563 |
| 2.30 | 0.138 | 0.220 | 0.323 | 0.438 | 0.557 |
| 4.00 | 0.136 | 0.217 | 0.323 | 0.440 | 0.541 |
| 6.00 | 0.133 | 0.216 | 0.314 | 0.417 | 0.519 |
| 8.00 | 0.131 | 0.211 | 0.317 | 0.424 | 0.532 |
| 10.00 | 0.129 | 0.202 | 0.303 | 0.404 | 0.528 |
| 12.00 | 0.132 | 0.208 | 0.302 | 0.408 | 0.536 |
| 14.00 | 0.131 | 0.210 | 0.304 | 0.411 | 0.524 |
| 16.00 | 0.132 | 0.212 | 0.320 | 0.415 | 0.522 |

The mean squared displacement of Mn, in Å²:

| Time (ps) | 300 K | 550 K | 825 K | 1100 K | 1350 K |
| --- | --- | --- | --- | --- | --- |
| 0.05 | 0.024 | 0.046 | 0.070 | 0.094 | 0.117 |
| 0.10 | 0.042 | 0.084 | 0.137 | 0.193 | 0.253 |
| 0.15 | 0.039 | 0.078 | 0.137 | 0.202 | 0.283 |
| 0.25 | 0.066 | 0.121 | 0.188 | 0.248 | 0.331 |
| 0.45 | 0.060 | 0.111 | 0.175 | 0.237 | 0.323 |
| 0.75 | 0.044 | 0.081 | 0.131 | 0.187 | 0.261 |
| 1.35 | 0.056 | 0.105 | 0.171 | 0.238 | 0.321 |
| 2.30 | 0.053 | 0.098 | 0.158 | 0.228 | 0.312 |
| 4.00 | 0.053 | 0.097 | 0.154 | 0.226 | 0.306 |
| 6.00 | 0.049 | 0.089 | 0.151 | 0.209 | 0.291 |
| 8.00 | 0.046 | 0.089 | 0.143 | 0.198 | 0.294 |
| 10.00 | 0.047 | 0.085 | 0.127 | 0.188 | 0.283 |
| 12.00 | 0.047 | 0.086 | 0.140 | 0.193 | 0.316 |
| 14.00 | 0.046 | 0.094 | 0.143 | 0.192 | 0.315 |
| 16.00 | 0.045 | 0.084 | 0.152 | 0.189 | 0.297 |

The mean squared displacement of Sn, in Å²:

| Time (ps) | 300 K | 550 K | 825 K | 1100 K | 1350 K |
| --- | --- | --- | --- | --- | --- |
| 0.05 | 0.011 | 0.019 | 0.030 | 0.039 | 0.049 |
| 0.10 | 0.026 | 0.047 | 0.073 | 0.097 | 0.123 |
| 0.15 | 0.040 | 0.074 | 0.116 | 0.155 | 0.199 |
| 0.25 | 0.053 | 0.099 | 0.161 | 0.218 | 0.290 |
| 0.45 | 0.049 | 0.086 | 0.137 | 0.190 | 0.259 |
| 0.75 | 0.035 | 0.066 | 0.105 | 0.146 | 0.198 |
| 1.35 | 0.049 | 0.087 | 0.138 | 0.191 | 0.251 |
| 2.30 | 0.045 | 0.081 | 0.126 | 0.180 | 0.243 |
| 4.00 | 0.045 | 0.080 | 0.126 | 0.180 | 0.231 |
| 6.00 | 0.041 | 0.076 | 0.120 | 0.162 | 0.225 |
| 8.00 | 0.040 | 0.072 | 0.116 | 0.162 | 0.230 |
| 10.00 | 0.038 | 0.068 | 0.101 | 0.150 | 0.226 |
| 12.00 | 0.041 | 0.071 | 0.109 | 0.150 | 0.226 |
| 14.00 | 0.038 | 0.075 | 0.113 | 0.155 | 0.233 |
| 16.00 | 0.041 | 0.070 | 0.119 | 0.154 | 0.216 |

U is the variance of an atom's position along one direction, for the atoms that kept to one site, with their mean position over each picosecond within 1 Å of it, and B = 8π²U is the thermal factor that diffraction would measure. Their errors are from the scatter among copies of one site, and from how far the run was off its temperature, and are doubled, since the copies don't move independently. The counts and the furthest move compare an atom's mean position in the last picosecond with that in the first, so they leave out vibration and fast turning. D is a sixth of the slope of the mean squared displacement, between a tenth and four tenths of the run. It is resolved if it's over three times its error, from resampling the atoms, and ten atoms went beyond 2 Å, or if it's over twice its error and five went beyond 6 Å. The element then diffuses if two went beyond 6 Å, and otherwise D is an upper limit. Short of that, it changes place if any atom went beyond 2 Å, and strays if over a quarter of its atoms didn't keep to one site. Otherwise it vibrates, off its site if half its atoms ended over 0.5 Å from any.

| T (K) | Element | Atoms | Kept one site | Median from a site (Å) | U (Å²) | B (Å²) | Over 2 Å | Over 6 Å | Furthest (Å) | D (cm²/s) | Verdict |
| --- | --- | --- | --- | --- | --- | --- | --- | --- | --- | --- | --- |
| 300 | O | 32 | 0 | 0.42 | none | none | 0 | 0 | 0.9 | not resolved | strays |
| 300 | F | 192 | 192 | 0.07 | 0.0219 ± 0.0004 | 1.73 ± 0.03 | 0 | 0 | 0.3 | not resolved | vibrates |
| 300 | Mn | 32 | 32 | 0.02 | 0.0079 ± 0.0002 | 0.63 ± 0.02 | 0 | 0 | 0.1 | not resolved | vibrates |
| 300 | Sn | 32 | 32 | 0.02 | 0.0067 ± 0.0002 | 0.53 ± 0.02 | 0 | 0 | 0.1 | not resolved | vibrates |
| 550 | O | 32 | 0 | 0.40 | none | none | 0 | 0 | 0.8 | not resolved | strays |
| 550 | F | 192 | 192 | 0.07 | 0.0352 ± 0.0002 | 2.78 ± 0.02 | 0 | 0 | 0.2 | not resolved | vibrates |
| 550 | Mn | 32 | 32 | 0.02 | 0.0149 ± 0.0003 | 1.18 ± 0.02 | 0 | 0 | 0.1 | not resolved | vibrates |
| 550 | Sn | 32 | 32 | 0.03 | 0.0120 ± 0.0003 | 0.95 ± 0.02 | 0 | 0 | 0.1 | not resolved | vibrates |
| 825 | O | 32 | 0 | 0.53 | none | none | 0 | 0 | 0.8 | not resolved | strays |
| 825 | F | 192 | 192 | 0.07 | 0.0517 ± 0.0004 | 4.08 ± 0.03 | 0 | 0 | 0.2 | not resolved | vibrates |
| 825 | Mn | 32 | 32 | 0.04 | 0.0243 ± 0.0005 | 1.92 ± 0.04 | 0 | 0 | 0.1 | not resolved | vibrates |
| 825 | Sn | 32 | 32 | 0.04 | 0.0193 ± 0.0005 | 1.52 ± 0.04 | 0 | 0 | 0.1 | not resolved | vibrates |
| 1100 | O | 32 | 0 | 0.51 | none | none | 0 | 0 | 0.7 | not resolved | strays |
| 1100 | F | 192 | 192 | 0.09 | 0.0687 ± 0.0006 | 5.43 ± 0.05 | 0 | 0 | 0.3 | not resolved | vibrates |
| 1100 | Mn | 32 | 32 | 0.05 | 0.0341 ± 0.0006 | 2.69 ± 0.05 | 0 | 0 | 0.2 | not resolved | vibrates |
| 1100 | Sn | 32 | 32 | 0.06 | 0.0264 ± 0.0006 | 2.09 ± 0.05 | 0 | 0 | 0.1 | not resolved | vibrates |
| 1350 | O | 32 | 0 | 0.56 | none | none | 2 | 0 | 4.2 | not resolved | changes place |
| 1350 | F | 192 | 192 | 0.12 | 0.0875 ± 0.0032 | 6.91 ± 0.26 | 0 | 0 | 0.4 | not resolved | vibrates |
| 1350 | Mn | 32 | 32 | 0.07 | 0.0468 ± 0.0019 | 3.69 ± 0.15 | 0 | 0 | 0.3 | not resolved | vibrates |
| 1350 | Sn | 32 | 32 | 0.08 | 0.0355 ± 0.0015 | 2.81 ± 0.12 | 0 | 0 | 0.2 | not resolved | vibrates |

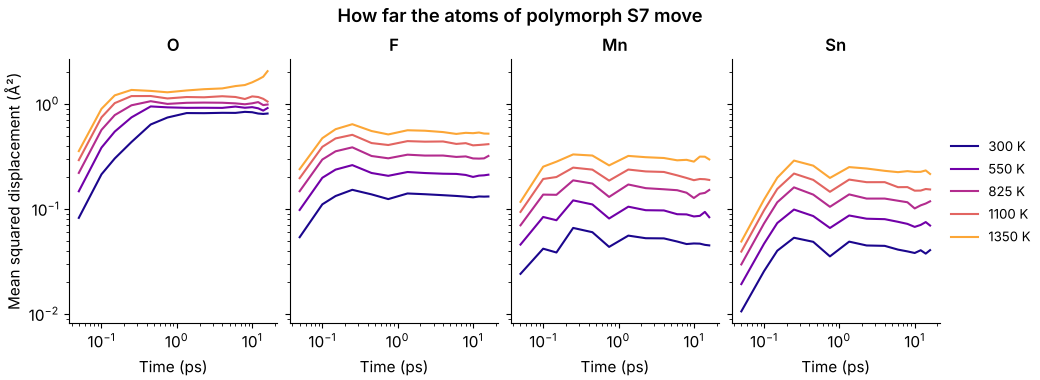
Each element's mean squared displacement against time in polymorph S7, with no defects put in. A level line is bounded motion, such as vibration or a group's turning, and one that keeps rising is hopping, diffusion or the sliding of layers or chains.

### Radial distributions

g(r) is the density of one element's atoms at a distance r from another's, over their mean density. It was gathered in the mean cell in steps of 0.05 Å, and is printed in steps of 0.1 Å from the first that isn't empty.

At 300 K:

| r (Å) | O–O | O–F | O–Mn | O–Sn | F–F | F–Mn | F–Sn | Mn–Mn | Mn–Sn | Sn–Sn |
| --- | --- | --- | --- | --- | --- | --- | --- | --- | --- | --- |
| 1.15 | 37.94 | 0 | 0 | 0 | 0 | 0 | 0 | 0 | 0 | 0 |
| 1.25 | 36.30 | 0 | 0 | 0 | 0 | 0 | 0 | 0 | 0 | 0 |
| 1.35 | 0 | 0 | 0 | 0 | 0 | 0 | 0 | 0 | 0 | 0 |
| 1.45 | 0 | 0 | 0 | 0 | 0 | 0 | 0 | 0 | 0 | 0 |
| 1.55 | 0 | 0 | 0 | 0 | 0 | 0 | 0 | 0 | 0 | 0 |
| 1.65 | 0 | 0 | 0 | 0 | 0 | 0 | 0 | 0 | 0 | 0 |
| 1.75 | 0 | 0 | 0 | 0 | 0 | 0 | 0 | 0 | 0 | 0 |
| 1.85 | 0 | 0 | 0 | 0 | 0 | 0 | 1.62 | 0 | 0 | 0 |
| 1.95 | 0 | 0 | 0 | 0 | 0 | 0.79 | 21.66 | 0 | 0 | 0 |
| 2.05 | 0 | 0 | 0 | 0 | 0 | 7.97 | 4.47 | 0 | 0 | 0 |
| 2.15 | 0 | 0 | 0 | 0 | 0 | 10.87 | 0.03 | 0 | 0 | 0 |
| 2.25 | 0 | 0.02 | 0 | 0 | 0 | 3.49 | 0 | 0 | 0 | 0 |
| 2.35 | 0 | 0.32 | 0 | 0 | 0 | 0.42 | 0 | 0 | 0 | 0 |
| 2.45 | 0 | 1.46 | 0.01 | 0 | 0.05 | 0.04 | 0 | 0 | 0 | 0 |
| 2.55 | 0.06 | 2.75 | 0.03 | 0 | 0.65 | 0 | 0 | 0 | 0 | 0 |
| 2.65 | 0.06 | 3.59 | 0.19 | 0 | 2.38 | 0 | 0 | 0 | 0 | 0 |
| 2.75 | 0.14 | 3.26 | 0.77 | 0 | 4.06 | 0 | 0 | 0 | 0 | 0 |
| 2.85 | 0.40 | 2.61 | 1.36 | 0.06 | 3.78 | 0 | 0 | 0 | 0 | 0 |
| 2.95 | 0.71 | 1.93 | 2.39 | 0.45 | 2.60 | 0 | 0 | 0 | 0 | 0 |
| 3.05 | 0.72 | 1.58 | 2.92 | 1.65 | 1.66 | 0 | 0 | 0 | 0 | 0 |
| 3.15 | 0.98 | 1.37 | 3.23 | 3.43 | 1.07 | 0 | 0 | 0 | 0 | 0 |
| 3.25 | 1.32 | 1.20 | 3.13 | 4.33 | 0.61 | 0 | 0 | 0 | 0 | 0 |
| 3.35 | 1.15 | 1.09 | 2.72 | 4.05 | 0.31 | 0 | 0 | 0 | 0 | 0 |
| 3.45 | 1.44 | 1.10 | 2.56 | 3.15 | 0.20 | 0 | 0 | 0 | 0 | 0 |
| 3.55 | 1.37 | 0.99 | 2.50 | 2.48 | 0.19 | 0 | 0 | 0 | 0 | 0 |
| 3.65 | 1.54 | 0.75 | 2.67 | 2.26 | 0.25 | 0 | 0 | 0 | 0 | 0 |
| 3.75 | 1.47 | 0.39 | 2.92 | 2.32 | 0.38 | 0 | 0 | 0 | 0 | 0 |
| 3.85 | 1.61 | 0.16 | 2.80 | 2.41 | 0.92 | 0.01 | 0 | 0 | 0.45 | 0 |
| 3.95 | 1.64 | 0.05 | 2.49 | 2.12 | 1.19 | 0.04 | 0.03 | 0 | 7.28 | 0 |
| 4.05 | 1.65 | 0.01 | 1.62 | 1.84 | 0.71 | 0.19 | 0.09 | 0 | 18.50 | 0 |
| 4.15 | 1.61 | 0.05 | 0.80 | 1.44 | 0.84 | 0.65 | 0.40 | 0 | 10.79 | 0 |
| 4.25 | 1.35 | 0.16 | 0.26 | 0.95 | 0.95 | 1.67 | 1.15 | 0 | 1.65 | 0 |
| 4.35 | 1.34 | 0.45 | 0.06 | 0.41 | 0.62 | 3.17 | 2.28 | 0 | 0.10 | 0 |
| 4.45 | 1.22 | 0.93 | 0.02 | 0.10 | 0.48 | 4.58 | 3.48 | 0 | 0 | 0 |
| 4.55 | 1.05 | 1.34 | 0 | 0.01 | 0.61 | 4.71 | 4.05 | 0 | 0 | 0 |
| 4.65 | 0.97 | 1.64 | 0 | 0 | 0.89 | 3.44 | 3.68 | 0 | 0 | 0 |
| 4.75 | 0.73 | 1.64 | 0 | 0 | 1.29 | 1.76 | 2.63 | 0 | 0 | 0 |
| 4.85 | 0.71 | 1.60 | 0 | 0 | 1.64 | 0.65 | 1.58 | 0 | 0 | 0 |
| 4.95 | 0.55 | 1.41 | 0 | 0 | 1.86 | 0.16 | 0.71 | 0 | 0 | 0 |
| 5.05 | 0.42 | 1.33 | 0 | 0 | 1.76 | 0.02 | 0.26 | 0 | 0 | 0 |
| 5.15 | 0.36 | 1.29 | 0 | 0 | 1.47 | 0 | 0.06 | 0 | 0 | 0 |
| 5.25 | 0.19 | 1.24 | 0 | 0 | 1.06 | 0 | 0.01 | 0 | 0 | 0 |
| 5.35 | 0.10 | 1.18 | 0 | 0 | 0.81 | 0 | 0.01 | 0.12 | 0 | 0.19 |
| 5.45 | 0.04 | 1.12 | 0 | 0 | 0.78 | 0 | 0.03 | 0.91 | 0 | 1.40 |
| 5.55 | 0.03 | 0.94 | 0 | 0 | 0.95 | 0.03 | 0.11 | 3.68 | 0 | 4.86 |
| 5.65 | 0 | 0.83 | 0 | 0 | 1.13 | 0.13 | 0.34 | 9.10 | 0 | 8.77 |
| 5.75 | 0 | 0.71 | 0.02 | 0.02 | 1.15 | 0.42 | 0.76 | 11.91 | 0 | 9.77 |
| 5.85 | 0 | 0.67 | 0.05 | 0.11 | 1.03 | 1.13 | 1.37 | 8.85 | 0 | 8.11 |
| 5.95 | 0 | 0.71 | 0.23 | 0.38 | 0.81 | 2.58 | 1.92 | 3.43 | 0 | 4.34 |

At 550 K:

| r (Å) | O–O | O–F | O–Mn | O–Sn | F–F | F–Mn | F–Sn | Mn–Mn | Mn–Sn | Sn–Sn |
| --- | --- | --- | --- | --- | --- | --- | --- | --- | --- | --- |
| 1.15 | 36.79 | 0 | 0 | 0 | 0 | 0 | 0 | 0 | 0 | 0 |
| 1.25 | 37.17 | 0 | 0 | 0 | 0 | 0 | 0 | 0 | 0 | 0 |
| 1.35 | 0.38 | 0 | 0 | 0 | 0 | 0 | 0 | 0 | 0 | 0 |
| 1.45 | 0 | 0 | 0 | 0 | 0 | 0 | 0 | 0 | 0 | 0 |
| 1.55 | 0 | 0 | 0 | 0 | 0 | 0 | 0 | 0 | 0 | 0 |
| 1.65 | 0 | 0 | 0 | 0 | 0 | 0 | 0 | 0 | 0 | 0 |
| 1.75 | 0 | 0 | 0 | 0 | 0 | 0 | 0.01 | 0 | 0 | 0 |
| 1.85 | 0 | 0 | 0 | 0 | 0 | 0.07 | 2.92 | 0 | 0 | 0 |
| 1.95 | 0 | 0 | 0 | 0 | 0 | 1.80 | 17.52 | 0 | 0 | 0 |
| 2.05 | 0 | 0 | 0 | 0 | 0 | 7.18 | 6.95 | 0 | 0 | 0 |
| 2.15 | 0 | 0.01 | 0 | 0 | 0 | 8.36 | 0.35 | 0 | 0 | 0 |
| 2.25 | 0 | 0.18 | 0.01 | 0 | 0 | 4.25 | 0 | 0 | 0 | 0 |
| 2.35 | 0 | 0.67 | 0.02 | 0 | 0.04 | 1.43 | 0 | 0 | 0 | 0 |
| 2.45 | 0 | 1.67 | 0.11 | 0 | 0.28 | 0.26 | 0 | 0 | 0 | 0 |
| 2.55 | 0.06 | 2.61 | 0.20 | 0 | 1.11 | 0.07 | 0 | 0 | 0 | 0 |
| 2.65 | 0.13 | 2.96 | 0.46 | 0 | 2.41 | 0.01 | 0 | 0 | 0 | 0 |
| 2.75 | 0.27 | 2.79 | 1.08 | 0.04 | 3.37 | 0.01 | 0 | 0 | 0 | 0 |
| 2.85 | 0.26 | 2.51 | 1.51 | 0.25 | 3.30 | 0 | 0 | 0 | 0 | 0 |
| 2.95 | 0.69 | 2.03 | 2.09 | 0.75 | 2.48 | 0 | 0 | 0 | 0 | 0 |
| 3.05 | 0.65 | 1.69 | 2.47 | 1.82 | 1.71 | 0 | 0 | 0 | 0 | 0 |
| 3.15 | 0.92 | 1.46 | 2.70 | 2.92 | 1.13 | 0 | 0 | 0 | 0 | 0 |
| 3.25 | 0.95 | 1.30 | 2.87 | 3.57 | 0.73 | 0 | 0 | 0 | 0 | 0 |
| 3.35 | 1.04 | 1.14 | 2.73 | 3.72 | 0.49 | 0 | 0 | 0 | 0 | 0 |
| 3.45 | 1.29 | 1.10 | 2.67 | 3.33 | 0.32 | 0 | 0 | 0 | 0 | 0 |
| 3.55 | 1.49 | 0.86 | 2.77 | 2.95 | 0.28 | 0 | 0 | 0 | 0 | 0 |
| 3.65 | 1.39 | 0.71 | 2.77 | 2.52 | 0.31 | 0 | 0 | 0 | 0 | 0 |
| 3.75 | 1.82 | 0.48 | 2.70 | 2.49 | 0.41 | 0.01 | 0 | 0 | 0.10 | 0 |
| 3.85 | 1.85 | 0.24 | 2.40 | 2.16 | 0.84 | 0.05 | 0.03 | 0 | 1.67 | 0 |
| 3.95 | 1.53 | 0.12 | 2.22 | 1.91 | 1.07 | 0.18 | 0.10 | 0 | 8.06 | 0 |
| 4.05 | 1.58 | 0.10 | 1.66 | 1.73 | 0.76 | 0.45 | 0.28 | 0 | 14.15 | 0 |
| 4.15 | 1.59 | 0.14 | 1.18 | 1.26 | 0.76 | 1.01 | 0.67 | 0 | 10.07 | 0 |
| 4.25 | 1.44 | 0.30 | 0.56 | 1.03 | 0.86 | 1.96 | 1.39 | 0 | 3.90 | 0 |
| 4.35 | 1.31 | 0.58 | 0.18 | 0.57 | 0.78 | 2.94 | 2.23 | 0 | 0.75 | 0 |
| 4.45 | 1.33 | 0.89 | 0.08 | 0.32 | 0.70 | 3.66 | 2.95 | 0 | 0.12 | 0 |
| 4.55 | 1.03 | 1.17 | 0.03 | 0.09 | 0.76 | 3.87 | 3.44 | 0 | 0.02 | 0 |
| 4.65 | 0.91 | 1.43 | 0 | 0.01 | 0.97 | 3.16 | 3.20 | 0 | 0 | 0 |
| 4.75 | 0.79 | 1.50 | 0 | 0.01 | 1.22 | 2.04 | 2.56 | 0 | 0 | 0 |
| 4.85 | 0.77 | 1.50 | 0 | 0 | 1.43 | 1.12 | 1.76 | 0 | 0 | 0 |
| 4.95 | 0.58 | 1.49 | 0 | 0 | 1.56 | 0.46 | 1.04 | 0 | 0 | 0 |
| 5.05 | 0.36 | 1.35 | 0 | 0 | 1.51 | 0.17 | 0.50 | 0 | 0 | 0 |
| 5.15 | 0.27 | 1.32 | 0 | 0 | 1.37 | 0.04 | 0.21 | 0.02 | 0 | 0.03 |
| 5.25 | 0.19 | 1.23 | 0 | 0 | 1.19 | 0.02 | 0.08 | 0.08 | 0 | 0.15 |
| 5.35 | 0.11 | 1.18 | 0 | 0 | 1.03 | 0.02 | 0.06 | 0.52 | 0 | 0.66 |
| 5.45 | 0.10 | 1.10 | 0 | 0 | 0.96 | 0.05 | 0.11 | 1.77 | 0 | 2.08 |
| 5.55 | 0.05 | 0.99 | 0 | 0.01 | 0.99 | 0.12 | 0.26 | 4.47 | 0 | 4.69 |
| 5.65 | 0 | 0.85 | 0.01 | 0.04 | 1.02 | 0.27 | 0.48 | 7.40 | 0 | 7.24 |
| 5.75 | 0.01 | 0.81 | 0.05 | 0.09 | 1.03 | 0.65 | 0.82 | 9.31 | 0 | 8.35 |
| 5.85 | 0 | 0.74 | 0.17 | 0.24 | 0.98 | 1.32 | 1.25 | 8.19 | 0 | 7.81 |
| 5.95 | 0 | 0.78 | 0.31 | 0.52 | 0.87 | 2.26 | 1.70 | 4.44 | 0 | 4.87 |

At 825 K:

| r (Å) | O–O | O–F | O–Mn | O–Sn | F–F | F–Mn | F–Sn | Mn–Mn | Mn–Sn | Sn–Sn |
| --- | --- | --- | --- | --- | --- | --- | --- | --- | --- | --- |
| 1.15 | 35.76 | 0 | 0 | 0 | 0 | 0 | 0 | 0 | 0 | 0 |
| 1.25 | 38.77 | 0 | 0 | 0 | 0 | 0 | 0 | 0 | 0 | 0 |
| 1.35 | 0 | 0 | 0 | 0 | 0 | 0 | 0 | 0 | 0 | 0 |
| 1.45 | 0 | 0 | 0 | 0 | 0 | 0 | 0 | 0 | 0 | 0 |
| 1.55 | 0 | 0 | 0 | 0 | 0 | 0 | 0 | 0 | 0 | 0 |
| 1.65 | 0 | 0 | 0 | 0 | 0 | 0 | 0 | 0 | 0 | 0 |
| 1.75 | 0 | 0 | 0 | 0 | 0 | 0 | 0.05 | 0 | 0 | 0 |
| 1.85 | 0 | 0 | 0 | 0 | 0 | 0.22 | 4.19 | 0 | 0 | 0 |
| 1.95 | 0 | 0 | 0 | 0 | 0 | 2.36 | 15.11 | 0 | 0 | 0 |
| 2.05 | 0 | 0 | 0 | 0 | 0 | 6.25 | 7.33 | 0 | 0 | 0 |
| 2.15 | 0 | 0.07 | 0 | 0 | 0 | 6.87 | 1.04 | 0 | 0 | 0 |
| 2.25 | 0 | 0.34 | 0.04 | 0 | 0.01 | 4.30 | 0.07 | 0 | 0 | 0 |
| 2.35 | 0 | 0.97 | 0.10 | 0 | 0.15 | 2.01 | 0 | 0 | 0 | 0 |
| 2.45 | 0.09 | 1.72 | 0.18 | 0 | 0.54 | 0.79 | 0 | 0 | 0 | 0 |
| 2.55 | 0.10 | 2.41 | 0.34 | 0 | 1.44 | 0.26 | 0 | 0 | 0 | 0 |
| 2.65 | 0.23 | 2.68 | 0.77 | 0.03 | 2.32 | 0.08 | 0 | 0 | 0 | 0 |
| 2.75 | 0.28 | 2.49 | 0.91 | 0.10 | 2.89 | 0.03 | 0 | 0 | 0 | 0 |
| 2.85 | 0.41 | 2.25 | 1.56 | 0.36 | 2.87 | 0.01 | 0 | 0 | 0 | 0 |
| 2.95 | 0.30 | 2.03 | 1.88 | 1.03 | 2.33 | 0 | 0 | 0 | 0 | 0 |
| 3.05 | 0.61 | 1.69 | 2.52 | 1.49 | 1.71 | 0 | 0 | 0 | 0 | 0 |
| 3.15 | 0.73 | 1.49 | 2.34 | 2.76 | 1.16 | 0 | 0 | 0 | 0 | 0 |
| 3.25 | 0.96 | 1.28 | 2.69 | 3.24 | 0.83 | 0 | 0 | 0 | 0 | 0 |
| 3.35 | 1.13 | 1.17 | 2.88 | 3.55 | 0.62 | 0 | 0 | 0 | 0 | 0 |
| 3.45 | 1.25 | 1.08 | 2.76 | 3.32 | 0.49 | 0 | 0 | 0 | 0 | 0 |
| 3.55 | 1.48 | 0.97 | 2.78 | 2.94 | 0.36 | 0.01 | 0 | 0 | 0.01 | 0 |
| 3.65 | 1.50 | 0.72 | 2.69 | 2.54 | 0.36 | 0.01 | 0.01 | 0 | 0.03 | 0 |
| 3.75 | 1.55 | 0.49 | 2.43 | 2.55 | 0.50 | 0.06 | 0.04 | 0 | 0.49 | 0 |
| 3.85 | 1.77 | 0.34 | 2.51 | 1.98 | 0.80 | 0.18 | 0.10 | 0 | 2.92 | 0 |
| 3.95 | 1.68 | 0.23 | 1.96 | 2.03 | 0.93 | 0.36 | 0.25 | 0 | 7.97 | 0 |
| 4.05 | 1.71 | 0.17 | 1.59 | 1.70 | 0.76 | 0.76 | 0.50 | 0 | 11.24 | 0 |
| 4.15 | 1.58 | 0.24 | 1.14 | 1.40 | 0.75 | 1.31 | 0.90 | 0 | 9.07 | 0 |
| 4.25 | 1.35 | 0.39 | 0.71 | 0.96 | 0.83 | 1.94 | 1.48 | 0 | 4.78 | 0 |
| 4.35 | 1.36 | 0.60 | 0.49 | 0.70 | 0.84 | 2.73 | 2.10 | 0 | 1.74 | 0 |
| 4.45 | 1.30 | 0.84 | 0.17 | 0.38 | 0.87 | 3.13 | 2.64 | 0 | 0.42 | 0 |
| 4.55 | 1.09 | 1.06 | 0.07 | 0.19 | 0.93 | 3.11 | 2.82 | 0 | 0.17 | 0 |
| 4.65 | 0.94 | 1.31 | 0.02 | 0.05 | 1.02 | 2.69 | 2.72 | 0 | 0.02 | 0 |
| 4.75 | 0.81 | 1.41 | 0.02 | 0.04 | 1.14 | 2.11 | 2.33 | 0 | 0.01 | 0 |
| 4.85 | 0.59 | 1.45 | 0 | 0.01 | 1.26 | 1.40 | 1.82 | 0 | 0 | 0 |
| 4.95 | 0.67 | 1.45 | 0 | 0.01 | 1.35 | 0.78 | 1.27 | 0.01 | 0 | 0.01 |
| 5.05 | 0.49 | 1.36 | 0 | 0 | 1.35 | 0.38 | 0.77 | 0.01 | 0 | 0.01 |
| 5.15 | 0.25 | 1.30 | 0 | 0 | 1.26 | 0.16 | 0.42 | 0.16 | 0 | 0.14 |
| 5.25 | 0.19 | 1.24 | 0 | 0 | 1.20 | 0.09 | 0.25 | 0.32 | 0 | 0.42 |
| 5.35 | 0.13 | 1.18 | 0 | 0 | 1.13 | 0.08 | 0.18 | 1.10 | 0 | 1.29 |
| 5.45 | 0.09 | 1.10 | 0 | 0.01 | 1.07 | 0.13 | 0.23 | 2.49 | 0 | 2.56 |
| 5.55 | 0.06 | 1.01 | 0.01 | 0.03 | 1.04 | 0.24 | 0.43 | 4.56 | 0 | 4.68 |
| 5.65 | 0.03 | 0.94 | 0.05 | 0.09 | 1.01 | 0.47 | 0.60 | 6.45 | 0 | 6.01 |
| 5.75 | 0.02 | 0.88 | 0.15 | 0.17 | 0.99 | 0.82 | 0.89 | 7.28 | 0 | 7.00 |
| 5.85 | 0.01 | 0.81 | 0.23 | 0.44 | 0.95 | 1.35 | 1.21 | 6.75 | 0 | 6.81 |
| 5.95 | 0 | 0.78 | 0.47 | 0.58 | 0.90 | 1.98 | 1.51 | 5.06 | 0 | 5.05 |

At 1100 K:

| r (Å) | O–O | O–F | O–Mn | O–Sn | F–F | F–Mn | F–Sn | Mn–Mn | Mn–Sn | Sn–Sn |
| --- | --- | --- | --- | --- | --- | --- | --- | --- | --- | --- |
| 1.15 | 36.00 | 0 | 0 | 0 | 0 | 0 | 0 | 0 | 0 | 0 |
| 1.25 | 38.43 | 0 | 0 | 0 | 0 | 0 | 0 | 0 | 0 | 0 |
| 1.35 | 0.46 | 0 | 0 | 0 | 0 | 0 | 0 | 0 | 0 | 0 |
| 1.45 | 0 | 0 | 0 | 0 | 0 | 0 | 0 | 0 | 0 | 0 |
| 1.55 | 0 | 0 | 0 | 0 | 0 | 0 | 0 | 0 | 0 | 0 |
| 1.65 | 0 | 0 | 0 | 0 | 0 | 0 | 0 | 0 | 0 | 0 |
| 1.75 | 0 | 0 | 0 | 0 | 0 | 0 | 0.15 | 0 | 0 | 0 |
| 1.85 | 0 | 0 | 0 | 0 | 0 | 0.56 | 4.66 | 0 | 0 | 0 |
| 1.95 | 0 | 0 | 0 | 0 | 0 | 2.74 | 13.40 | 0 | 0 | 0 |
| 2.05 | 0 | 0.03 | 0 | 0 | 0 | 5.52 | 7.74 | 0 | 0 | 0 |
| 2.15 | 0 | 0.12 | 0.07 | 0 | 0.01 | 5.68 | 1.66 | 0 | 0 | 0 |
| 2.25 | 0 | 0.52 | 0.01 | 0 | 0.05 | 4.13 | 0.20 | 0 | 0 | 0 |
| 2.35 | 0.02 | 1.06 | 0.21 | 0.01 | 0.27 | 2.27 | 0.01 | 0 | 0 | 0 |
| 2.45 | 0.11 | 1.70 | 0.28 | 0 | 0.77 | 1.16 | 0.01 | 0 | 0 | 0 |
| 2.55 | 0.17 | 2.23 | 0.54 | 0.02 | 1.53 | 0.56 | 0 | 0 | 0 | 0 |
| 2.65 | 0.17 | 2.38 | 0.80 | 0.10 | 2.24 | 0.25 | 0 | 0 | 0 | 0 |
| 2.75 | 0.48 | 2.40 | 1.18 | 0.21 | 2.58 | 0.08 | 0 | 0 | 0 | 0 |
| 2.85 | 0.34 | 2.09 | 1.26 | 0.50 | 2.57 | 0.04 | 0 | 0 | 0 | 0 |
| 2.95 | 0.67 | 1.89 | 1.66 | 1.03 | 2.17 | 0.02 | 0 | 0 | 0 | 0 |
| 3.05 | 0.63 | 1.72 | 2.06 | 1.76 | 1.67 | 0.01 | 0 | 0 | 0 | 0 |
| 3.15 | 0.86 | 1.46 | 2.51 | 2.45 | 1.27 | 0.01 | 0 | 0 | 0 | 0 |
| 3.25 | 0.77 | 1.36 | 2.51 | 2.79 | 0.94 | 0 | 0 | 0 | 0 | 0 |
| 3.35 | 1.26 | 1.19 | 2.54 | 3.06 | 0.71 | 0.01 | 0 | 0 | 0 | 0 |
| 3.45 | 1.20 | 1.11 | 2.64 | 3.30 | 0.53 | 0.02 | 0.01 | 0 | 0 | 0 |
| 3.55 | 1.22 | 0.95 | 2.80 | 2.82 | 0.46 | 0.03 | 0.01 | 0 | 0.07 | 0 |
| 3.65 | 1.35 | 0.76 | 2.62 | 2.77 | 0.44 | 0.10 | 0.03 | 0 | 0.21 | 0 |
| 3.75 | 1.51 | 0.58 | 2.44 | 2.56 | 0.54 | 0.15 | 0.08 | 0 | 1.04 | 0 |
| 3.85 | 1.47 | 0.39 | 2.28 | 2.20 | 0.80 | 0.29 | 0.19 | 0 | 3.61 | 0 |
| 3.95 | 1.65 | 0.32 | 1.95 | 1.94 | 0.88 | 0.54 | 0.35 | 0 | 7.30 | 0 |
| 4.05 | 1.74 | 0.30 | 1.58 | 1.62 | 0.78 | 0.88 | 0.64 | 0 | 9.46 | 0 |
| 4.15 | 1.37 | 0.33 | 1.16 | 1.28 | 0.77 | 1.40 | 1.05 | 0 | 7.96 | 0 |
| 4.25 | 1.53 | 0.43 | 0.96 | 1.04 | 0.80 | 1.93 | 1.48 | 0 | 5.03 | 0 |
| 4.35 | 1.33 | 0.59 | 0.62 | 0.76 | 0.87 | 2.39 | 1.96 | 0 | 2.67 | 0 |
| 4.45 | 1.21 | 0.83 | 0.35 | 0.43 | 0.90 | 2.69 | 2.31 | 0 | 1.00 | 0 |
| 4.55 | 1.18 | 1.02 | 0.20 | 0.33 | 0.97 | 2.78 | 2.47 | 0.01 | 0.40 | 0 |
| 4.65 | 0.94 | 1.16 | 0.10 | 0.16 | 1.04 | 2.47 | 2.40 | 0 | 0.15 | 0 |
| 4.75 | 0.87 | 1.36 | 0.05 | 0.09 | 1.11 | 2.05 | 2.22 | 0 | 0.03 | 0 |
| 4.85 | 0.67 | 1.36 | 0.01 | 0.03 | 1.18 | 1.50 | 1.77 | 0.03 | 0.02 | 0.01 |
| 4.95 | 0.62 | 1.42 | 0 | 0.02 | 1.24 | 0.93 | 1.35 | 0.05 | 0.02 | 0.03 |
| 5.05 | 0.34 | 1.31 | 0.01 | 0.01 | 1.25 | 0.61 | 1.00 | 0.12 | 0 | 0.11 |
| 5.15 | 0.31 | 1.30 | 0 | 0.01 | 1.22 | 0.34 | 0.66 | 0.26 | 0 | 0.33 |
| 5.25 | 0.24 | 1.24 | 0 | 0 | 1.20 | 0.20 | 0.41 | 0.71 | 0 | 0.65 |
| 5.35 | 0.24 | 1.19 | 0.01 | 0.03 | 1.14 | 0.19 | 0.36 | 1.51 | 0 | 1.63 |
| 5.45 | 0.17 | 1.10 | 0.02 | 0.05 | 1.11 | 0.23 | 0.38 | 2.72 | 0 | 2.65 |
| 5.55 | 0.10 | 1.05 | 0.07 | 0.10 | 1.07 | 0.35 | 0.46 | 4.23 | 0 | 4.28 |
| 5.65 | 0.07 | 0.97 | 0.09 | 0.17 | 1.02 | 0.54 | 0.65 | 5.34 | 0 | 5.57 |
| 5.75 | 0.03 | 0.89 | 0.19 | 0.28 | 0.99 | 0.89 | 0.87 | 6.20 | 0 | 6.09 |
| 5.85 | 0.01 | 0.87 | 0.29 | 0.44 | 0.97 | 1.32 | 1.14 | 6.07 | 0 | 5.80 |
| 5.95 | 0.01 | 0.86 | 0.60 | 0.64 | 0.93 | 1.69 | 1.38 | 4.80 | 0 | 4.90 |

At 1350 K:

| r (Å) | O–O | O–F | O–Mn | O–Sn | F–F | F–Mn | F–Sn | Mn–Mn | Mn–Sn | Sn–Sn |
| --- | --- | --- | --- | --- | --- | --- | --- | --- | --- | --- |
| 1.15 | 35.37 | 0 | 0 | 0 | 0 | 0 | 0 | 0 | 0 | 0 |
| 1.25 | 38.08 | 0 | 0 | 0 | 0 | 0 | 0 | 0 | 0 | 0 |
| 1.35 | 1.71 | 0 | 0 | 0 | 0 | 0 | 0 | 0 | 0 | 0 |
| 1.45 | 0 | 0 | 0 | 0 | 0 | 0 | 0 | 0 | 0 | 0 |
| 1.55 | 0 | 0 | 0 | 0 | 0 | 0 | 0 | 0 | 0 | 0 |
| 1.65 | 0 | 0 | 0 | 0 | 0 | 0 | 0 | 0 | 0 | 0 |
| 1.75 | 0 | 0 | 0 | 0 | 0 | 0.04 | 0.36 | 0 | 0 | 0 |
| 1.85 | 0 | 0 | 0 | 0 | 0 | 0.82 | 4.86 | 0 | 0 | 0 |
| 1.95 | 0 | 0.01 | 0 | 0 | 0 | 3.03 | 12.08 | 0 | 0 | 0 |
| 2.05 | 0.03 | 0.03 | 0.02 | 0 | 0 | 5.12 | 7.69 | 0 | 0 | 0 |
| 2.15 | 0 | 0.23 | 0.06 | 0 | 0.02 | 5.01 | 2.34 | 0 | 0 | 0 |
| 2.25 | 0 | 0.71 | 0.17 | 0 | 0.11 | 3.67 | 0.46 | 0 | 0 | 0 |
| 2.35 | 0.02 | 1.23 | 0.35 | 0.01 | 0.37 | 2.34 | 0.06 | 0 | 0 | 0 |
| 2.45 | 0.16 | 1.77 | 0.37 | 0.01 | 0.89 | 1.30 | 0.01 | 0 | 0 | 0 |
| 2.55 | 0.30 | 2.05 | 0.57 | 0.05 | 1.53 | 0.71 | 0 | 0 | 0 | 0 |
| 2.65 | 0.21 | 2.21 | 0.90 | 0.12 | 2.12 | 0.40 | 0 | 0 | 0 | 0 |
| 2.75 | 0.41 | 2.13 | 1.30 | 0.41 | 2.43 | 0.20 | 0 | 0 | 0 | 0 |
| 2.85 | 0.52 | 2.08 | 1.16 | 0.64 | 2.38 | 0.12 | 0 | 0 | 0 | 0 |
| 2.95 | 0.72 | 1.91 | 1.69 | 1.01 | 2.03 | 0.06 | 0 | 0 | 0 | 0 |
| 3.05 | 0.53 | 1.67 | 1.93 | 1.66 | 1.67 | 0.04 | 0 | 0 | 0 | 0 |
| 3.15 | 0.74 | 1.46 | 2.39 | 2.13 | 1.28 | 0.01 | 0 | 0 | 0.01 | 0 |
| 3.25 | 0.88 | 1.41 | 2.37 | 2.77 | 1.04 | 0.02 | 0 | 0 | 0 | 0 |
| 3.35 | 1.11 | 1.22 | 2.56 | 2.95 | 0.75 | 0.02 | 0 | 0 | 0 | 0 |
| 3.45 | 0.99 | 1.06 | 2.63 | 3.16 | 0.62 | 0.04 | 0.01 | 0 | 0.04 | 0 |
| 3.55 | 1.20 | 0.90 | 2.58 | 3.04 | 0.54 | 0.08 | 0.02 | 0 | 0.09 | 0 |
| 3.65 | 1.27 | 0.73 | 2.44 | 2.67 | 0.49 | 0.15 | 0.05 | 0 | 0.41 | 0 |
| 3.75 | 1.53 | 0.61 | 2.32 | 2.40 | 0.58 | 0.24 | 0.12 | 0 | 1.43 | 0 |
| 3.85 | 1.55 | 0.49 | 2.09 | 2.37 | 0.77 | 0.42 | 0.23 | 0 | 4.02 | 0 |
| 3.95 | 1.51 | 0.39 | 1.83 | 1.84 | 0.87 | 0.63 | 0.45 | 0 | 6.95 | 0 |
| 4.05 | 1.52 | 0.38 | 1.72 | 1.63 | 0.82 | 0.99 | 0.71 | 0 | 8.31 | 0 |
| 4.15 | 1.41 | 0.40 | 1.38 | 1.23 | 0.78 | 1.45 | 1.11 | 0 | 7.17 | 0 |
| 4.25 | 1.44 | 0.48 | 0.96 | 1.06 | 0.80 | 1.87 | 1.45 | 0 | 4.91 | 0 |
| 4.35 | 1.27 | 0.66 | 0.70 | 0.78 | 0.85 | 2.21 | 1.89 | 0 | 2.88 | 0 |
| 4.45 | 1.01 | 0.78 | 0.44 | 0.53 | 0.90 | 2.40 | 2.12 | 0 | 1.47 | 0 |
| 4.55 | 1.11 | 1.00 | 0.27 | 0.35 | 0.96 | 2.47 | 2.25 | 0.01 | 0.70 | 0 |
| 4.65 | 0.96 | 1.13 | 0.16 | 0.23 | 1.05 | 2.25 | 2.23 | 0.01 | 0.36 | 0 |
| 4.75 | 0.84 | 1.25 | 0.09 | 0.13 | 1.09 | 1.95 | 2.08 | 0.02 | 0.15 | 0 |
| 4.85 | 0.62 | 1.32 | 0.02 | 0.08 | 1.15 | 1.52 | 1.72 | 0.05 | 0.10 | 0.02 |
| 4.95 | 0.73 | 1.35 | 0.04 | 0.04 | 1.20 | 1.09 | 1.41 | 0.08 | 0.03 | 0.04 |
| 5.05 | 0.49 | 1.34 | 0.01 | 0.03 | 1.20 | 0.73 | 1.06 | 0.24 | 0.01 | 0.18 |
| 5.15 | 0.49 | 1.33 | 0.01 | 0.03 | 1.21 | 0.51 | 0.79 | 0.46 | 0 | 0.40 |
| 5.25 | 0.36 | 1.23 | 0.01 | 0.02 | 1.18 | 0.33 | 0.57 | 1.04 | 0 | 0.86 |
| 5.35 | 0.29 | 1.17 | 0.03 | 0.04 | 1.13 | 0.29 | 0.48 | 1.74 | 0 | 1.68 |
| 5.45 | 0.30 | 1.10 | 0.05 | 0.09 | 1.11 | 0.32 | 0.47 | 2.83 | 0 | 2.85 |
| 5.55 | 0.28 | 1.03 | 0.12 | 0.13 | 1.08 | 0.43 | 0.54 | 3.92 | 0 | 4.10 |
| 5.65 | 0.18 | 0.98 | 0.14 | 0.22 | 1.04 | 0.62 | 0.69 | 4.70 | 0 | 5.00 |
| 5.75 | 0.23 | 0.91 | 0.28 | 0.37 | 0.99 | 0.91 | 0.87 | 5.47 | 0 | 5.50 |
| 5.85 | 0.22 | 0.91 | 0.39 | 0.49 | 1.00 | 1.28 | 1.11 | 5.41 | 0 | 5.72 |
| 5.95 | 0.23 | 0.86 | 0.60 | 0.66 | 0.98 | 1.55 | 1.33 | 4.44 | 0 | 4.56 |

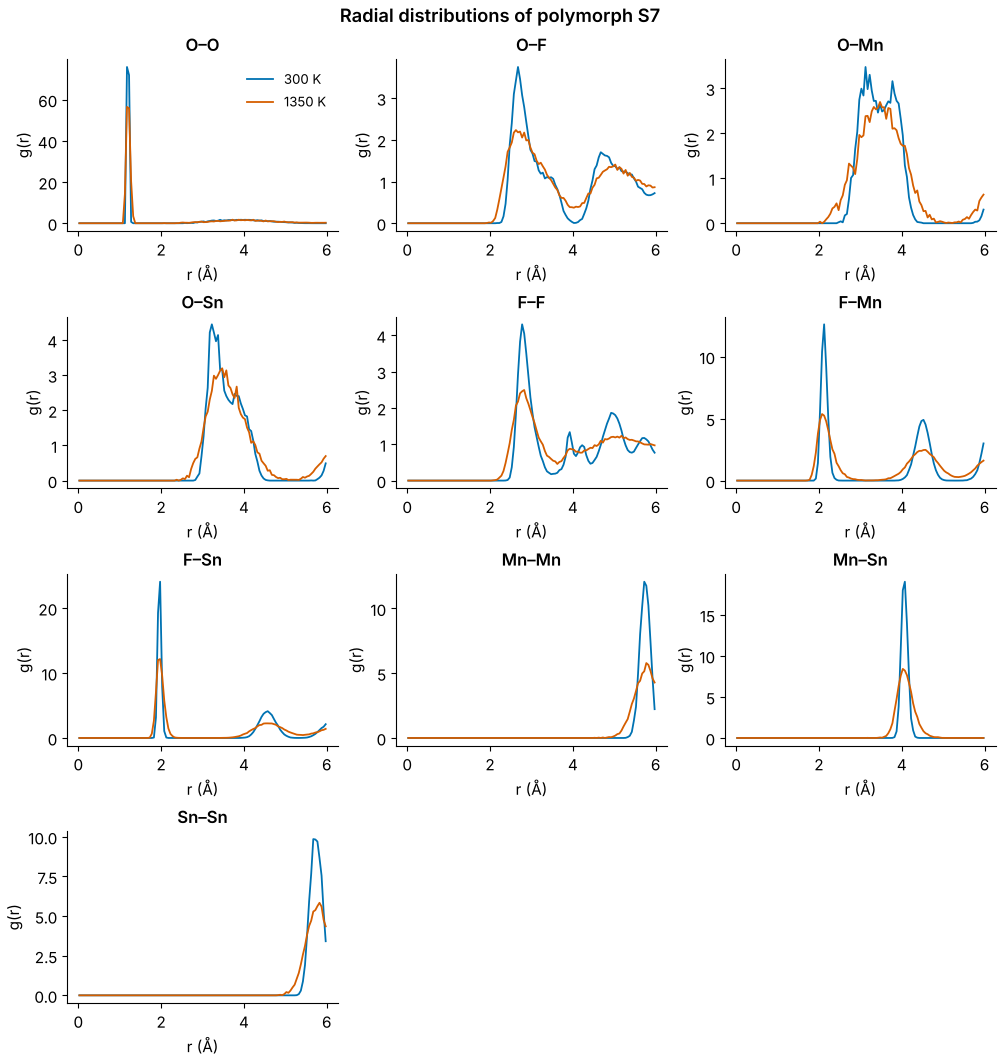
The radial distribution of each pair of elements in polymorph S7, at 300 and 1350 K.

The number of neighbours is the integral of 4πr²ρ g(r) out to the minimum after the first peak, on the finer steps. A peak under 0.8 doesn't count, and a pair is left out unless g(r), smoothed, then falls to under 1 and under 0.6 of the peak within the range gathered.

| T (K) | Pair | Peak (Å) | Height | Minimum (Å) | Of the second round the first | Of the first round the second |
| --- | --- | --- | --- | --- | --- | --- |
| 300 | O–O | 1.18 | 75.9 | 1.45 | 1.00 | 1.00 |
| 550 | O–O | 1.18 | 68.5 | 1.50 | 1.00 | 1.00 |
| 825 | O–O | 1.23 | 64.9 | 1.45 | 1.00 | 1.00 |
| 1100 | O–O | 1.18 | 61.0 | 1.50 | 1.00 | 1.00 |
| 1350 | O–O | 1.18 | 56.5 | 1.50 | 1.00 | 1.00 |
| 300 | O–F | 2.68 | 3.7 | 4.05 | 12.00 | 2.00 |
| 550 | O–F | 2.68 | 3.0 | 4.05 | 12.00 | 2.00 |
| 825 | O–F | 2.68 | 2.7 | 4.10 | 12.07 | 2.01 |
| 1100 | O–F | 2.68 | 2.5 | 4.05 | 11.99 | 2.00 |
| 1350 | O–F | 2.62 | 2.2 | 4.05 | 11.94 | 1.99 |
| 550 | O–Mn | 3.23 | 3.1 | 4.80 | 4.00 | 4.00 |
| 825 | O–Mn | 3.43 | 3.0 | 4.95 | 4.00 | 4.00 |
| 1100 | O–Mn | 3.53 | 2.9 | 5.25 | 4.00 | 4.00 |
| 1350 | O–Mn | 3.48 | 2.7 | 5.20 | 4.00 | 4.00 |
| 300 | O–Sn | 3.23 | 4.4 | 4.75 | 4.00 | 4.00 |
| 550 | O–Sn | 3.28 | 3.8 | 4.90 | 4.00 | 4.00 |
| 825 | O–Sn | 3.33 | 3.6 | 5.10 | 4.00 | 4.00 |
| 1100 | O–Sn | 3.48 | 3.5 | 5.25 | 4.00 | 4.00 |
| 1350 | O–Sn | 3.48 | 3.2 | 5.20 | 4.00 | 4.00 |
| 300 | F–F | 2.78 | 4.3 | 3.55 | 8.12 | 8.12 |
| 550 | F–F | 2.78 | 3.5 | 3.60 | 8.24 | 8.24 |
| 825 | F–F | 2.83 | 3.0 | 3.65 | 8.41 | 8.41 |
| 1100 | F–F | 2.83 | 2.7 | 3.65 | 8.41 | 8.41 |
| 1350 | F–F | 2.83 | 2.5 | 3.65 | 8.39 | 8.39 |
| 300 | F–Mn | 2.12 | 12.6 | 2.70 | 1.00 | 6.00 |
| 550 | F–Mn | 2.12 | 9.2 | 2.95 | 1.00 | 6.00 |
| 825 | F–Mn | 2.12 | 7.2 | 3.15 | 1.00 | 6.00 |
| 1100 | F–Mn | 2.12 | 6.1 | 3.25 | 1.00 | 6.00 |
| 1350 | F–Mn | 2.08 | 5.4 | 3.25 | 1.00 | 6.00 |
| 300 | F–Sn | 1.98 | 24.1 | 2.30 | 1.00 | 6.00 |
| 550 | F–Sn | 1.98 | 18.4 | 2.40 | 1.00 | 6.00 |
| 825 | F–Sn | 1.98 | 16.0 | 2.45 | 1.00 | 6.00 |
| 1100 | F–Sn | 1.98 | 14.1 | 2.60 | 1.00 | 6.00 |
| 1350 | F–Sn | 1.98 | 12.2 | 2.65 | 1.00 | 6.00 |
| 300 | Mn–Sn | 4.08 | 19.0 | 4.55 | 6.00 | 6.00 |
| 550 | Mn–Sn | 4.08 | 14.2 | 4.80 | 6.00 | 6.00 |
| 825 | Mn–Sn | 4.03 | 11.3 | 5.00 | 6.00 | 6.00 |
| 1100 | Mn–Sn | 4.03 | 9.6 | 5.40 | 6.00 | 6.00 |
| 1350 | Mn–Sn | 4.03 | 8.4 | 5.45 | 6.00 | 6.00 |

### Vibrational spectra

Each element's spectrum is the power of the Fourier transform of its velocities, in overlapping windows of 4 ps, with the frequencies corrected for the time step. For comparison the 864 harmonic modes of the same box were found at 0 K by finite displacements, up to 49.1 THz, and none is imaginary beyond 0.3i THz. The difference between the two is from expansion and anharmonic motion.

The spectrum of O in 1/THz, smoothed by a Gaussian of σ = 0.60 THz, up to 55.5 THz and without the empty rows:

| THz | Harmonic | 300 K | 550 K | 825 K | 1100 K | 1350 K |
| --- | --- | --- | --- | --- | --- | --- |
| 0.50 | 0.058 | 0.058 | 0.042 | 0.032 | 0.026 | 0.022 |
| 1.50 | 0.100 | 0.100 | 0.095 | 0.095 | 0.090 | 0.081 |
| 2.50 | 0.092 | 0.114 | 0.112 | 0.127 | 0.129 | 0.128 |
| 3.50 | 0.137 | 0.139 | 0.127 | 0.145 | 0.151 | 0.155 |
| 4.50 | 0.163 | 0.157 | 0.137 | 0.145 | 0.149 | 0.149 |
| 5.50 | 0.123 | 0.110 | 0.094 | 0.100 | 0.099 | 0.099 |
| 6.50 | 0.066 | 0.064 | 0.054 | 0.055 | 0.055 | 0.057 |
| 7.50 | 0.060 | 0.057 | 0.046 | 0.045 | 0.044 | 0.044 |
| 8.50 | 0.025 | 0.036 | 0.032 | 0.035 | 0.036 | 0.035 |
| 9.50 | 0.003 | 0.011 | 0.013 | 0.017 | 0.018 | 0.020 |
| 10.50 | 0.000 | 0.005 | 0.006 | 0.009 | 0.010 | 0.011 |
| 11.50 | 0.000 | 0.002 | 0.003 | 0.005 | 0.006 | 0.007 |
| 12.50 | 0.000 | 0.001 | 0.002 | 0.003 | 0.004 | 0.005 |
| 13.50 | 0.000 | 0.001 | 0.001 | 0.002 | 0.003 | 0.003 |
| 14.50 | 0.000 | 0.001 | 0.001 | 0.001 | 0.002 | 0.002 |
| 15.50 | 0.000 | 0.000 | 0.001 | 0.001 | 0.001 | 0.002 |
| 16.50 | 0.000 | 0.000 | 0.000 | 0.001 | 0.001 | 0.001 |
| 17.50 | 0.000 | 0.000 | 0.000 | 0.000 | 0.001 | 0.001 |
| 18.50 | 0.000 | 0.000 | 0.000 | 0.000 | 0.000 | 0.001 |
| 40.50 | 0.000 | 0.000 | 0.000 | 0.000 | 0.000 | 0.001 |
| 41.50 | 0.000 | 0.000 | 0.000 | 0.000 | 0.001 | 0.001 |
| 42.50 | 0.000 | 0.000 | 0.001 | 0.001 | 0.001 | 0.002 |
| 43.50 | 0.000 | 0.000 | 0.001 | 0.002 | 0.003 | 0.004 |
| 44.50 | 0.000 | 0.001 | 0.003 | 0.003 | 0.005 | 0.008 |
| 45.50 | 0.000 | 0.001 | 0.006 | 0.007 | 0.011 | 0.016 |
| 46.50 | 0.000 | 0.003 | 0.020 | 0.019 | 0.022 | 0.026 |
| 47.50 | 0.004 | 0.017 | 0.052 | 0.036 | 0.033 | 0.033 |
| 48.50 | 0.075 | 0.052 | 0.069 | 0.044 | 0.036 | 0.033 |
| 49.50 | 0.082 | 0.045 | 0.050 | 0.039 | 0.032 | 0.026 |
| 50.50 | 0.006 | 0.011 | 0.018 | 0.017 | 0.017 | 0.013 |
| 51.50 | 0.000 | 0.002 | 0.004 | 0.005 | 0.006 | 0.005 |
| 52.50 | 0.000 | 0.001 | 0.001 | 0.002 | 0.002 | 0.002 |
| 53.50 | 0.000 | 0.000 | 0.001 | 0.001 | 0.001 | 0.001 |

The spectrum of F in 1/THz, smoothed by a Gaussian of σ = 0.60 THz, up to 55.5 THz and without the empty rows:

| THz | Harmonic | 300 K | 550 K | 825 K | 1100 K | 1350 K |
| --- | --- | --- | --- | --- | --- | --- |
| 0.50 | 0.019 | 0.010 | 0.008 | 0.008 | 0.008 | 0.008 |
| 1.50 | 0.050 | 0.044 | 0.043 | 0.042 | 0.042 | 0.042 |
| 2.50 | 0.082 | 0.079 | 0.084 | 0.083 | 0.082 | 0.078 |
| 3.50 | 0.080 | 0.081 | 0.081 | 0.082 | 0.083 | 0.080 |
| 4.50 | 0.093 | 0.089 | 0.088 | 0.089 | 0.088 | 0.086 |
| 5.50 | 0.105 | 0.102 | 0.102 | 0.099 | 0.093 | 0.092 |
| 6.50 | 0.084 | 0.082 | 0.081 | 0.081 | 0.082 | 0.083 |
| 7.50 | 0.101 | 0.105 | 0.103 | 0.101 | 0.100 | 0.099 |
| 8.50 | 0.060 | 0.069 | 0.071 | 0.073 | 0.075 | 0.076 |
| 9.50 | 0.019 | 0.023 | 0.026 | 0.030 | 0.033 | 0.037 |
| 10.50 | 0.001 | 0.005 | 0.009 | 0.012 | 0.015 | 0.019 |
| 11.50 | 0.000 | 0.003 | 0.006 | 0.010 | 0.013 | 0.017 |
| 12.50 | 0.000 | 0.005 | 0.010 | 0.016 | 0.020 | 0.024 |
| 13.50 | 0.010 | 0.021 | 0.027 | 0.032 | 0.033 | 0.033 |
| 14.50 | 0.051 | 0.049 | 0.041 | 0.040 | 0.037 | 0.037 |
| 15.50 | 0.040 | 0.038 | 0.037 | 0.040 | 0.040 | 0.041 |
| 16.50 | 0.039 | 0.050 | 0.050 | 0.046 | 0.042 | 0.041 |
| 17.50 | 0.060 | 0.047 | 0.042 | 0.039 | 0.038 | 0.038 |
| 18.50 | 0.039 | 0.043 | 0.044 | 0.037 | 0.034 | 0.030 |
| 19.50 | 0.051 | 0.037 | 0.028 | 0.021 | 0.017 | 0.016 |
| 20.50 | 0.012 | 0.009 | 0.008 | 0.008 | 0.007 | 0.008 |
| 21.50 | 0.000 | 0.002 | 0.003 | 0.004 | 0.004 | 0.005 |
| 22.50 | 0.000 | 0.001 | 0.002 | 0.002 | 0.003 | 0.003 |
| 23.50 | 0.000 | 0.001 | 0.001 | 0.002 | 0.002 | 0.002 |
| 24.50 | 0.000 | 0.000 | 0.001 | 0.001 | 0.001 | 0.002 |
| 25.50 | 0.000 | 0.000 | 0.001 | 0.001 | 0.001 | 0.001 |
| 26.50 | 0.000 | 0.000 | 0.000 | 0.001 | 0.001 | 0.001 |
| 27.50 | 0.000 | 0.000 | 0.000 | 0.001 | 0.001 | 0.001 |
| 28.50 | 0.000 | 0.000 | 0.000 | 0.000 | 0.001 | 0.001 |
| 29.50 | 0.000 | 0.000 | 0.000 | 0.000 | 0.000 | 0.001 |
| 30.50 | 0.000 | 0.000 | 0.000 | 0.000 | 0.000 | 0.001 |

The spectrum of Mn in 1/THz, smoothed by a Gaussian of σ = 0.60 THz, up to 55.5 THz and without the empty rows:

| THz | Harmonic | 300 K | 550 K | 825 K | 1100 K | 1350 K |
| --- | --- | --- | --- | --- | --- | --- |
| 0.50 | 0.017 | 0.015 | 0.014 | 0.015 | 0.018 | 0.016 |
| 1.50 | 0.046 | 0.049 | 0.047 | 0.052 | 0.058 | 0.061 |
| 2.50 | 0.035 | 0.044 | 0.046 | 0.056 | 0.068 | 0.080 |
| 3.50 | 0.024 | 0.038 | 0.051 | 0.073 | 0.096 | 0.122 |
| 4.50 | 0.064 | 0.109 | 0.154 | 0.191 | 0.212 | 0.217 |
| 5.50 | 0.254 | 0.277 | 0.286 | 0.257 | 0.221 | 0.192 |
| 6.50 | 0.282 | 0.205 | 0.161 | 0.131 | 0.108 | 0.096 |
| 7.50 | 0.089 | 0.083 | 0.073 | 0.068 | 0.064 | 0.061 |
| 8.50 | 0.109 | 0.092 | 0.078 | 0.068 | 0.064 | 0.059 |
| 9.50 | 0.059 | 0.055 | 0.050 | 0.045 | 0.042 | 0.040 |
| 10.50 | 0.006 | 0.013 | 0.015 | 0.017 | 0.017 | 0.018 |
| 11.50 | 0.000 | 0.004 | 0.005 | 0.007 | 0.008 | 0.009 |
| 12.50 | 0.000 | 0.002 | 0.003 | 0.004 | 0.005 | 0.005 |
| 13.50 | 0.000 | 0.001 | 0.002 | 0.002 | 0.003 | 0.004 |
| 14.50 | 0.001 | 0.002 | 0.002 | 0.002 | 0.002 | 0.003 |
| 15.50 | 0.001 | 0.001 | 0.001 | 0.001 | 0.002 | 0.002 |
| 16.50 | 0.001 | 0.001 | 0.001 | 0.001 | 0.002 | 0.002 |
| 17.50 | 0.001 | 0.001 | 0.002 | 0.002 | 0.002 | 0.003 |
| 18.50 | 0.002 | 0.003 | 0.003 | 0.003 | 0.002 | 0.003 |
| 19.50 | 0.003 | 0.003 | 0.002 | 0.002 | 0.002 | 0.002 |
| 20.50 | 0.001 | 0.001 | 0.001 | 0.001 | 0.001 | 0.001 |
| 21.50 | 0.000 | 0.000 | 0.000 | 0.001 | 0.001 | 0.001 |
| 22.50 | 0.000 | 0.000 | 0.000 | 0.000 | 0.001 | 0.001 |

The spectrum of Sn in 1/THz, smoothed by a Gaussian of σ = 0.60 THz, up to 55.5 THz and without the empty rows:

| THz | Harmonic | 300 K | 550 K | 825 K | 1100 K | 1350 K |
| --- | --- | --- | --- | --- | --- | --- |
| 0.50 | 0.038 | 0.032 | 0.030 | 0.033 | 0.039 | 0.037 |
| 1.50 | 0.108 | 0.115 | 0.119 | 0.128 | 0.136 | 0.141 |
| 2.50 | 0.124 | 0.144 | 0.151 | 0.155 | 0.158 | 0.153 |
| 3.50 | 0.110 | 0.113 | 0.109 | 0.102 | 0.099 | 0.096 |
| 4.50 | 0.070 | 0.067 | 0.061 | 0.057 | 0.055 | 0.057 |
| 5.50 | 0.042 | 0.043 | 0.046 | 0.047 | 0.046 | 0.046 |
| 6.50 | 0.056 | 0.054 | 0.055 | 0.058 | 0.059 | 0.059 |
| 7.50 | 0.098 | 0.101 | 0.099 | 0.098 | 0.096 | 0.094 |
| 8.50 | 0.122 | 0.102 | 0.097 | 0.090 | 0.086 | 0.084 |
| 9.50 | 0.058 | 0.050 | 0.049 | 0.046 | 0.044 | 0.043 |
| 10.50 | 0.005 | 0.010 | 0.013 | 0.015 | 0.016 | 0.017 |
| 11.50 | 0.000 | 0.003 | 0.005 | 0.007 | 0.009 | 0.010 |
| 12.50 | 0.000 | 0.002 | 0.004 | 0.006 | 0.008 | 0.009 |
| 13.50 | 0.001 | 0.003 | 0.005 | 0.008 | 0.010 | 0.012 |
| 14.50 | 0.004 | 0.007 | 0.010 | 0.013 | 0.016 | 0.020 |
| 15.50 | 0.007 | 0.015 | 0.024 | 0.029 | 0.030 | 0.032 |
| 16.50 | 0.037 | 0.048 | 0.049 | 0.042 | 0.034 | 0.032 |
| 17.50 | 0.062 | 0.044 | 0.034 | 0.028 | 0.024 | 0.022 |
| 18.50 | 0.026 | 0.023 | 0.021 | 0.018 | 0.015 | 0.013 |
| 19.50 | 0.020 | 0.014 | 0.010 | 0.008 | 0.007 | 0.007 |
| 20.50 | 0.004 | 0.003 | 0.003 | 0.003 | 0.003 | 0.004 |
| 21.50 | 0.000 | 0.001 | 0.001 | 0.002 | 0.002 | 0.002 |
| 22.50 | 0.000 | 0.001 | 0.001 | 0.001 | 0.001 | 0.002 |
| 23.50 | 0.000 | 0.000 | 0.001 | 0.001 | 0.001 | 0.001 |
| 24.50 | 0.000 | 0.000 | 0.000 | 0.001 | 0.001 | 0.001 |
| 25.50 | 0.000 | 0.000 | 0.000 | 0.000 | 0.001 | 0.001 |
| 26.50 | 0.000 | 0.000 | 0.000 | 0.000 | 0.001 | 0.001 |
| 27.50 | 0.000 | 0.000 | 0.000 | 0.000 | 0.001 | 0.001 |
| 28.50 | 0.000 | 0.000 | 0.000 | 0.000 | 0.001 | 0.001 |
| 29.50 | 0.000 | 0.000 | 0.000 | 0.001 | 0.001 | 0.001 |
| 30.50 | 0.000 | 0.000 | 0.000 | 0.000 | 0.000 | 0.001 |

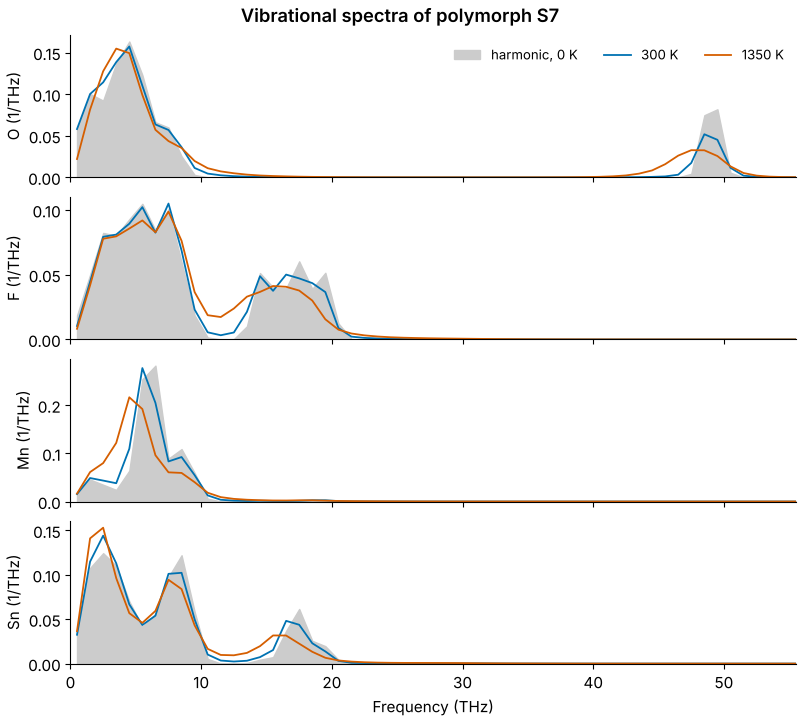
Each element's vibrational spectrum in polymorph S7, from its velocities at 300 and 1350 K, over the harmonic spectrum of the same box at 0 K (grey). Each curve has an area of 1.

Each element's mean frequency is the first moment of its spectrum before smoothing, from 0.2 THz to a quarter above the highest harmonic mode. Broad tails count in it, so it can rise while the peaks fall. The table has it in THz, with the error from the scatter between parts of the run, and its change from the harmonic one.

| Element | Harmonic | 300 K | 550 K | 825 K | 1100 K | 1350 K |
| --- | --- | --- | --- | --- | --- | --- |
| O | 11.59 | 10.22 ± 0.09 (−11.8%) | 14.27 ± 0.08 (+23.1%) | 12.17 ± 0.18 (+5.0%) | 12.04 ± 0.09 (+3.8%) | 12.09 ± 0.13 (+4.3%) |
| F | 8.76 | 8.88 ± 0.09 (+1.3%) | 8.81 ± 0.09 (+0.5%) | 8.77 ± 0.08 (+0.1%) | 8.73 ± 0.02 (−0.3%) | 8.82 ± 0.05 (+0.6%) |
| Mn | 6.18 | 6.04 ± 0.03 (−2.3%) | 5.89 ± 0.03 (−4.6%) | 5.72 ± 0.02 (−7.4%) | 5.57 ± 0.03 (−9.9%) | 5.48 ± 0.04 (−11.2%) |
| Sn | 6.98 | 6.90 ± 0.13 (−1.2%) | 6.88 ± 0.11 (−1.4%) | 6.77 ± 0.08 (−3.0%) | 6.61 ± 0.02 (−5.4%) | 6.68 ± 0.05 (−4.4%) |

In the runs beside the melt the potential warned, for 44% of the configurations, that its answers are less reliable.

## Ion migration in MnSnOF6, polymorph S7

Barriers to a vacancy's hops by the climbing-image nudged elastic band, in a learned interatomic potential that is given the cell's charge. It asks whether any ion moves easily enough to conduct. Only single vacancies are followed. Interstitials, the cost of making a vacancy, its trapping by dopants, grain boundaries and electronic conduction are left out, and the nuclei are classical. No run with vacancies was made. No barrier was checked in DFT.

### The cell

The hops below are between the numbered atoms of the cell as the potential relaxed it.

Relaxed again in the learned potential, the cell has 36 atoms, with a = 8.124, b = 8.124 and c = 8.140 Å, α = 90.0°, β = 90.0° and γ = 90.0°. Its volume is 14.923 Å³ per atom, 0.3% less than in r²SCAN+rVV10. This is the smallest cell with its shortest edges, and all directions below refer to it.

(This table is printed above, under “Molecular dynamics of MnSnOF6, polymorph S7”.)

### Hops of an F vacancy

Taking out one F ion leaves a cell of charge +1, by the nominal charges, and that was given to the potential. The box was 2×2×2 cells, with 288 sites and a width of 16.2 Å. All energies are differences at one charge. In P4_2/mcm the cell's 24 F sites are of 3 kinds, with 62 distinct hops of up to 6.5 Å. The shortest, and any others needed to join the sites, were calculated, 10 in all. A longer hop, or a way through another element's sites, can be easier, so the barriers below are upper bounds in that respect.

For each hop both ends were relaxed, and a band of seven images between them was relaxed with its highest image climbing to the saddle, until no nudged force was over 0.03 eV/Å. Each band follows, with the moving ion's fractional coordinates. Energies are measured from the lowest point of all the bands, which is the vacancy's lowest form and can lie between two sites. A band can settle on a ridge or fail to converge, so those that failed, and those within 0.25 eV of the highest crossing, were tried twice more from other starts. The lowest is kept.

Hop 10 takes the ion from the site of atom 10 in cell [0 0 0] to that of atom 5. At the highest image its neighbours are Mn at 1.94, O at 2.54, O at 2.54, O at 2.64, O at 2.66, F at 2.91 Å.

| Path (Å) | x | y | z | Energy (eV) |
| --- | --- | --- | --- | --- |
| 0.00 | 0.514 | 0.216 | 0.500 | 0.000 |
| 1.08 | 0.508 | 0.235 | 0.501 | 0.022 |
| 2.16 | 0.502 | 0.266 | 0.504 | 0.274 |
| 3.25 | 0.488 | 0.316 | 0.500 | 0.627 |
| 4.34 | 0.406 | 0.406 | 0.501 | 1.842 |
| 5.42 | 0.318 | 0.488 | 0.500 | 0.642 |
| 6.51 | 0.266 | 0.502 | 0.504 | 0.281 |
| 7.58 | 0.235 | 0.507 | 0.500 | 0.033 |
| 8.65 | 0.216 | 0.514 | 0.500 | 0.077 |

A hop's forward barrier is its saddle less its start, and its backward one the saddle less its end. The last column is the furthest that any other atom ends from where it began, which is large when the hop rearranges its surroundings.

| Hop | Length (Å) | Start (eV) | Saddle (eV) | End (eV) | Forward (eV) | Back (eV) | Steps | Others move (Å) |
| --- | --- | --- | --- | --- | --- | --- | --- | --- |
| 1 | 2.70 | did not converge |  |  |  |  |  |  |
| 2 | 2.72 | did not converge |  |  |  |  |  |  |
| 3 | 2.75 | did not converge |  |  |  |  |  |  |
| 4 | 2.79 | did not converge |  |  |  |  |  |  |
| 5 | 2.82 | did not converge |  |  |  |  |  |  |
| 6 | 2.92 | did not converge |  |  |  |  |  |  |
| 7 | 2.95 | did not converge |  |  |  |  |  |  |
| 8 | 2.95 | did not converge |  |  |  |  |  |  |
| 9 | 3.02 | did not converge |  |  |  |  |  |  |
| 10 | 3.29 | 0.000 | 1.842 | 0.077 | 1.842 | 1.765 | 182 | 1.26 |

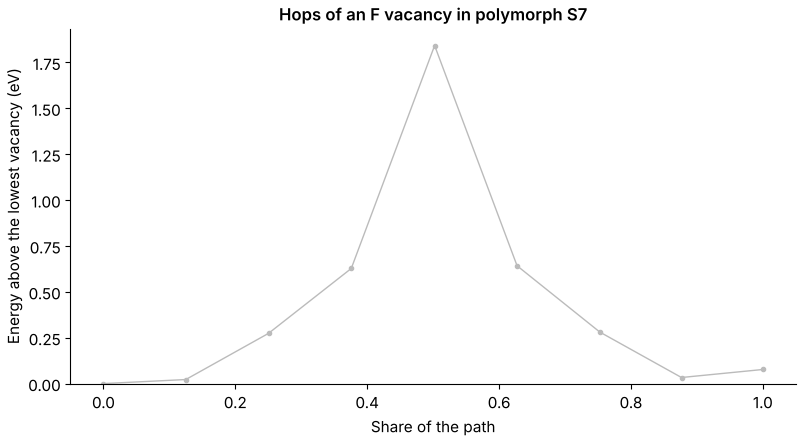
The energy along 1 hop of an F vacancy in polymorph S7, with a point for each image of the band.

The ends also give a vacancy's energy on each kind of site. Where the lowest and highest differ, the vacancy can relax in more than one way.

| Atoms | Lowest end (eV) | Highest end (eV) |
| --- | --- | --- |
| 5, 10, 12, 14, 19, 21, 23 and 27 | 0.000 | 0.077 |

An easy hop may only rattle a vacancy between two sites. So the hops and their copies under the symmetry were added in order of their saddles, until they joined a site to its own image in another cell. That saddle, measured from the lowest vacancy, is the barrier to crossing the crystal.

The bands that converged don't join the F sites into any path across the crystal. Of the 10, 9 did not converge, so such a path may exist.

With no vacancies put in, no diffusion of F through the framework was resolved in 40 ps at up to 1350 K.

In the bands of F the potential warned, for 3% of the configurations, that its answers are less reliable.

